# Simulated properties of Be2VBr8, polymorph S58

The nominal charges in Be2VBr8 are Be +2, V +4 and Br -1. A structure search gave the polymorphs and their orderings their names. “The learned potential” is the interatomic potential of that search. Our DFT code, like VASP, is a plane-wave DFT code. r²SCAN+EpsX is a hybrid whose share of exact exchange is set by the crystal's calculated ε∞. These logs supplement a report on the compound, whose other calculations supply the inputs that aren't derived here.

S58, an ordered state, as relaxed in r²SCAN+rVV10 with no U, in fractional coordinates:
C2; a 29.385, b 5.550, c 11.943, α 90.0, β 96.2, γ 90.0
Be 4c 0.167 0.746 0.335
Be 4c 0.167 0.246 0.335
Be 2b 0.000 0.773 0.500
Be 2b 0.000 0.273 0.500
V 4c 0.166 0.758 0.833
V 2a 0.000 0.259 0.000
Br 4c 0.147 0.998 0.976
Br 4c 0.185 0.001 0.690
Br 4c 0.112 0.996 0.276
Br 4c 0.185 0.497 0.204
Br 4c 0.223 0.996 0.393
Br 4c 0.150 0.496 0.466
Br 4c 0.061 0.492 0.066
Br 4c 0.274 0.015 0.104
Br 4c 0.394 0.018 0.230
Br 4c 0.482 0.525 0.146
Br 4c 0.445 0.523 0.443
Br 4c 0.017 0.523 0.369
Be has 4 Br at 2.19 Å; V has 4 Br at 2.28 Å.
By those neighbours, the Be polyhedra share edges with one another and form chains; no two V share an anion. All the bonds between cations and anions together form isolated groups and chains.

A calculation below may use another cell or other axes, or relax the structure again.

## Magnetism of Be2VBr8, polymorph S58

These runs look for the magnetic ground state. They fix a Hubbard U, try several fillings of the open shells, and go on to compare spin orders where there are any to compare.

Starting structure, polymorph S58, as r²SCAN+rVV10 relaxed it
atoms  volume (Å³ an atom)
33     29.336

Our DFT code, linear response in r²SCAN+U, polymorph S58, in a first state, with U in = V 4.0 eV, cell repeated 2×1×1
Crystal: 66 atoms, lattice volume = 1936.170 Å³
V (atom 6 and its equivalents): n₀ = 3.4237, χ₀ = -0.6573 eV⁻¹, χ = -0.1619 eV⁻¹, U = 4.656 eV
V (atom 7 and its equivalents): n₀ = 3.4237, χ₀ = -0.6573 eV⁻¹, χ = -0.1619 eV⁻¹, U = 4.656 eV
V (atom 8 and its equivalents): n₀ = 3.4222, χ₀ = -0.6537 eV⁻¹, χ = -0.1618 eV⁻¹, U = 4.651 eV

Our DFT code, linear response in r²SCAN+U, polymorph S58, in the lowest state of the search below, with U in = V 4.65 eV, cell repeated 2×1×1
Crystal: 66 atoms, lattice volume = 1936.170 Å³
V (atom 6 and its equivalents): n₀ = 3.4007, χ₀ = -0.6380 eV⁻¹, χ = -0.1607 eV⁻¹, U = 4.655 eV
V (atom 7 and its equivalents): n₀ = 3.4008, χ₀ = -0.6379 eV⁻¹, χ = -0.1607 eV⁻¹, U = 4.655 eV
V (atom 8 and its equivalents): n₀ = 3.3991, χ₀ = -0.6336 eV⁻¹, χ = -0.1606 eV⁻¹, U = 4.648 eV

U by element, polymorph S58. The U used comes from the state before the last search, as the mean over that element's sites, and the last column is how far it moves when recalculated in that search's lowest state
element  U used (eV)  from             change (eV)
V        4.65         linear response  0.0

Occupation-matrix control in r²SCAN+U, polymorph S58, V with 1 electrons: 5 of 5 starts converged (the shell has 5 high-spin fillings), and the lowest 5 are listed
start            above lowest (eV an ion)  gap (eV)  moments (μB)
↑ x2-y2, ↓ none  0.0000                    1.42      V |m| 1.31 to 1.32
↑ z2, ↓ none     0.0425                    1.27      V |m| 1.33 to 1.33
↑ xy, ↓ none     0.7554                    0.71      V |m| 1.27 to 1.28
↑ yz, ↓ none     0.8359                    0.69      V |m| 1.26 to 1.27
↑ xz, ↓ none     0.8591                    0.73      V |m| 1.28 to 1.29

Our DFT code, U-ramping in r²SCAN+U, polymorph S58 (some columns)
ramp step   1: up U = 0.0000 eV  F+E_penalty+E_count = -76374.99357768 eV  (n_scf = 42, accepted)
ramp step   2: up U = 0.2500 eV  F+E_penalty+E_count = -76374.31614192 eV  (n_scf = 14, accepted)
ramp step   3: up U = 0.5000 eV  F+E_penalty+E_count = -76373.64107862 eV  (n_scf = 14, accepted)
ramp step   4: up U = 1.0000 eV  F+E_penalty+E_count = -76372.29816433 eV  (n_scf = 17, accepted)
ramp step   5: up U = 1.5000 eV  F+E_penalty+E_count = -76370.96519834 eV  (n_scf = 17, accepted)
ramp step   6: up U = 2.2500 eV  F+E_penalty+E_count = -76368.98569600 eV  (n_scf = 19, accepted)
ramp step   7: up U = 3.0000 eV  F+E_penalty+E_count = -76367.03273127 eV  (n_scf = 21, accepted)
ramp step   8: up U = 3.7500 eV  F+E_penalty+E_count = -76365.11090173 eV  (n_scf = 27, accepted)
ramp step   9: up U = 4.5000 eV  F+E_penalty+E_count = -76363.22857931 eV  (n_scf = 36, accepted)
ramp step  10: up U = 4.6500 eV  F+E_penalty+E_count = -76362.85815527 eV  (n_scf = 26, accepted)

The routes to the ground state at that U, polymorph S58. Each is named for its start, which the run is free to leave. The fillings tried have the nominal charge's count of electrons, or one within an electron of it. Where none of them beat the state that the search began with, an element's lowest filling is that state's
route                          E (eV)        gap (eV)  moments (μB)
lowest of all                  -76362.87438  1.441     V +1.31,+1.31,+1.31
each element's lowest filling  -76362.87434  1.433     V +1.32,+1.32,+1.31
Our code's search              -76362.87438  1.441     V +1.31,+1.31,+1.31
U-ramping                      -76362.85816  1.51      V +1.32,+1.32,+1.32

Unlike fillings after relaxation of the cell and atoms in r²SCAN+U+D4, polymorph S58. The spin orders are calculated on filling 1
state                      atoms  volume (Å³ an atom)  space group  E (eV)        gap (eV)  moments (μB)
filling 1                  33     30.372               C2           -76365.6197   1.376     V +1.42,+1.42,+1.42 Br |m| 0.00 to 0.11
filling 2 (stopped short)  33     29.336               P1           -76365.31785  1.255     V +1.33,+1.32,+1.31

The primitive cell to which the supercells and wavevectors below refer, and its spins, polymorph S58
a =   0.0006   5.5779  -0.0000  (Å; length 5.578)
b =  -1.3118  -0.0002  12.0426  (Å; length 12.114)
c =  14.9223   2.7904  -0.0087  (Å; length 15.181)
element  fractional position   moment (μB)
V        0.5915 0.8329 0.3324  +1.42
V        0.9241 0.1671 0.6677  +1.43
V        0.2609 0.9993 0.0004  +1.42

Collinear spin orders in r²SCAN+U, polymorph S58: the lowest 14 of 22, each against parallel spins in its own supercell (rows of the matrix on the primitive cell)
supercell    spins   above parallel (meV a primitive cell)  gap (eV)
101/010/002  ududud  -0.760                                 1.52
110/020/001  uddduu  -0.732                                 1.53
110/020/001  uudddu  -0.724                                 1.53
101/010/002  uudddu  -0.712                                 1.52
101/010/002  uuuddd  -0.708                                 1.53
110/020/001  uuuddd  -0.686                                 1.54
101/010/002  uddduu  -0.677                                 1.53
110/020/001  ududud  -0.659                                 1.53
100/020/001  uddduu  -0.032                                 1.29
100/011/002  uddduu  1.067                                  1.30
100/011/002  ududud  1.091                                  1.30
100/010/002  uudddu  1.102                                  1.30
100/011/002  uudddu  1.583                                  1.31
100/010/002  ududud  1.744                                  1.31

The order that is called the lowest from here on, polymorph S58
ududud in 101/010/002

Heisenberg fit, E = −Σ J s·s′ over pairs of unit spins within 10.92 Å, polymorph S58: 22 orders, rms energy 1.980 meV, rms miss of an order that is left out 0.067 meV
pair  distance (Å)  pairs a cell  J (meV)         error (meV)
V–V   5.58–5.58     3             -0.445          0.004
V–V   6.20–6.22     3             0.276           0.013
V–V   6.23–6.23     1             0.269           0.017
V–V   6.69–6.69     2             0.427           0.010
V–V   9.94–9.95     2             -0.007          0.006
V–V   10.02–10.03   2             not determined
V–V   10.05–10.06   2             not determined
V–V   10.33–10.34   3             0.005           0.005
V–V   10.35–10.35   1             not determined

Our DFT code, HSE06, polymorph S58, the lowest order, run in supercell 101/010/002
Crystal: 66 atoms, lattice volume = 2004.578 Å³
Magnetization: 0.0000 μB (219.0000 up, 219.0000 down)
Absolute magnetization: 8.6665 μB (∫|ρ↑−ρ↓|, with the PAW one-centre terms)
E sigma→0 (E₀):  -152328.918941 eV

Our DFT code, HSE06, polymorph S58, a rival (uudddu in 101/010/002), run in supercell 101/010/002
Crystal: 66 atoms, lattice volume = 2004.578 Å³
Magnetization: 0.0000 μB (219.0000 up, 219.0000 down)
Absolute magnetization: 8.6650 μB (∫|ρ↑−ρ↓|, with the PAW one-centre terms)
E sigma→0 (E₀):  -152328.918691 eV

That rival above the lowest order, polymorph S58. It is the closest among the orders that fit one supercell with the lowest, kept their moments before the hybrid and differ from it in the fitted pairs' alignments. The hybrid's difference is rounded to a hundredth of a meV
functional  meV a primitive cell
r²SCAN+U    0.048
HSE06       0.120
other orders that lie below that rival in r²SCAN+U and weren't run in HSE06: 2, the nearest within 0.028 meV of the lowest

Classical Monte Carlo on the fitted couplings, without anisotropy, polymorph S58. Those that aren't determined keep the damped fit's own values. The order parameter m is the root of the spins' share in their strongest wavevector, and the other columns are the largest cell's. χ is from the net moment's mean square with nothing subtracted, so in a cell with a net moment it grows with the cell
T (K)  m, 480 spins  m, 1008 spins  m, 3840 spins  C (k_B a spin)  χ (μB/T a spin)  net moment / saturation  wavevector
0.24   0.828         0.893          0.905          1.01            0.0813           0.003                    0.4 0 0.25
0.319  0.804         0.829          0.867          1.10            0.0893           0.004                    0.4 0 0.25
0.423  0.781         0.747          0.755          1.03            0.0798           0.004                    0.4 0 0.25
0.561  0.639         0.609          0.717          1.18            0.0876           0.005                    0.4 0 0.25
0.744  0.549         0.526          0.600          1.28            0.09             0.006                    0.4 0 0.25
0.988  0.525         0.437          0.426          1.42            0.106            0.007                    0.4 0.875 0.25
1.31   0.412         0.255          0.201          1.98            0.11             0.008                    0.4 0.125 0.25
1.74   0.279         0.185          0.116          1.23            0.137            0.011                    0.4 0.125 0.25
2.15   0.231         0.164          0.095          0.76            0.127            0.012                    0.4 0.125 0.25
2.85   0.205         0.149          0.082          0.53            0.115            0.013                    0.4 0.75 0.25

Peaks in that Monte Carlo, polymorph S58
spins  peak of m's variance (K)  maximum of smoothed C (K)  its height (k_B a spin)
480    0.53                      1.41                       1.55
1008   0.53                      1.22                       1.66
3840   0.75                      1.31                       1.77
peak of m's variance for 8 sets of couplings drawn from the fit's errors, each cooled through half as many temperatures, 480 spins (K): 0.68, 0.33, 0.31, 0.9, 1.01, 0.43, 0.64, 0.52
their standard deviation (K): 0.26
m at the lowest temperature (0.181 K), from the smallest cell to the largest: 0.880, 0.910, 0.911
the largest cell's strongest wavevector at the 21 temperatures below the peak: 0.4 0 0.25 at 21
its highest m there: 0.912

The lowest order after its own relaxation in r²SCAN+U+D4, polymorph S58. A supercell has its own k-mesh, so this energy doesn't compare with the primitive cell's
state         atoms  volume (Å³ an atom)  space group  E (eV)         gap (eV)  moments (μB)
lowest order  66     30.372               C2           -152731.24329  1.524     V +1.43,-1.43,+1.42,-1.43,+1.43,-1.42 Br |m| 0.00 to 0.10



Our DFT code, the lowest of the runs with spin–orbit coupling, polymorph S58. Fully relativistic potentials give this energy a zero of its own.
r²SCAN+U gives a shell that isn't half full too little orbital moment, in an f shell by several times, so its orbital and total moments here are unreliable
Magnetization: |M| = 0.0000 μB,  M = (-0.0000, -0.0000, +0.0000) μB
E sigma→0 (E₀):  -152556.159386 eV
--- Hubbard shell moments (per corrected site; Tr N in electrons; μ in μ_B) ---
  shell 0 (V): Tr N=3.3668  μ_S=(+1.5685, +0.0098, -0.6881)  μ_L=(-0.0719, -0.0001, +0.0326)  μ=(+1.4966, +0.0096, -0.6555)
  shell 1 (V): Tr N=3.3667  μ_S=(-1.5667, -0.0096, +0.6872)  μ_L=(+0.0716, +0.0008, -0.0320)  μ=(-1.4951, -0.0089, +0.6552)
  shell 2 (V): Tr N=3.3601  μ_S=(+1.5494, +0.0096, -0.6796)  μ_L=(-0.0653, -0.0005, +0.0281)  μ=(+1.4841, +0.0091, -0.6515)
  shell 3 (V): Tr N=3.3668  μ_S=(-1.5685, -0.0098, +0.6881)  μ_L=(+0.0719, +0.0001, -0.0326)  μ=(-1.4966, -0.0096, +0.6555)
  shell 4 (V): Tr N=3.3667  μ_S=(+1.5667, +0.0096, -0.6872)  μ_L=(-0.0716, -0.0008, +0.0320)  μ=(+1.4951, +0.0089, -0.6552)
  (the other shells' lines are left out)

Our DFT code, high-frequency dielectric tensor by linear response in HSE06, polymorph S58, and the hybrid's share of exact exchange
  3.161   -0.009    0.020
 -0.009    3.283   -0.001
  0.020   -0.001    3.115
3 / trace = 3 / 9.560 = 0.314
Our DFT code warned that the k-mesh looks too coarse for this response.

On the structure relaxed in r2SCAN+EpsX+D4, polymorph S58 (66 atoms, C2, 29.819 Å³ an atom). The gaps are between the points of a coarse k-mesh, and so are upper limits
method and order                E (eV)         gap (eV)  net moment (μB)  moments (μB)
r2SCAN+EpsX+D4, lowest order    -152712.35897  3.786     0.0              V +1.00,-1.00,+0.99,-1.00,+1.00,-0.99
r2SCAN+EpsX+D4, parallel spins  -152712.35311  3.467     6.0              V +0.99,+0.99,+0.99,+0.99,+0.99,+0.99
HSE06+D4, lowest order          -152341.68859  2.103     0.0              V +0.95,-0.94,+0.94,-0.95,+0.94,-0.94

The lowest order's own cell after that relaxation, and its moments over 0.3 μB, polymorph S58
a =  -0.0055  11.0903   0.0047  (Å; length 11.090)
b =   1.2994  -0.0057 -11.9677  (Å; length 12.038)
c = -14.8298   2.7799   0.0045  (Å; length 15.088)
element  fractional position   moment (μB)
V        0.4623 0.1678 0.6679  +1.00
V        0.7962 0.8328 0.3324  -1.00
V        0.1303 0.9998 0.9997  +0.99
V        0.9624 0.1678 0.6678  -1.00
V        0.2964 0.8328 0.3324  +1.00
V        0.6301 0.9998 0.9997  -0.99

### Limits

An order is the lowest only among the collinear ones that were tried, and on the one state of the open shells that they started from. Any temperature is for classical spins with fitted couplings. For an open f shell that isn't half filled, those leave out the shell's large anisotropy, and the temperature is no prediction.

## Thermal expansion and heat capacity of polymorph S58

The phonons here are calculated in the learned interatomic potential that was used for the structure search.

A harmonic crystal doesn't expand. A real one does because its frequencies change with strain, so that straining it can lower the phonons' free energy at the cost of some elastic energy. Two routes are taken. The first expands to first order about the static structure, which gives every direction. The second finds the least of the free energy over several volumes, which also gives the bulk modulus against temperature, but it keeps the static shape of the cell at each volume. Neither includes the change of frequency that the phonons' own amplitudes bring.

### Polymorph S58

The structure (C2, 33 atoms) was taken from DFT and relaxed again in the learned potential, since phonons need a structure at rest in the forces that are used. Its volume went from 29.336 to 28.876 Å³ per atom, a change of −1.6%, and the furthest that an atom moved within the cell was 0.067 Å. The conventional cell is then a = 29.311, b = 5.525 and c = 11.846 Å, with α = 90.0°, β = 96.6° and γ = 90.0°.

The force constants come from moving each of the 33 atoms of the primitive cell by ±0.02 Å along three axes, in a supercell of 1584 atoms whose shortest repeat is 36.3 Å. On a mesh of 14×6×6 wave vectors, which avoids Γ, the frequencies reach 18.77 THz and average 5.65 THz. The lowest is 0.11 THz, so none is imaginary.

The mesh's modes are spread as follows, per atom of the crystal. Each mode is divided among the elements by their shares of its kinetic energy.

| Frequency (THz) | All | Be | V | Br |
| --- | --- | --- | --- | --- |
| 0.00 to 0.63 | 0.0391 | 0.0009 | 0.0028 | 0.0354 |
| 0.63 to 1.25 | 0.4364 | 0.0063 | 0.0212 | 0.4089 |
| 1.25 to 1.88 | 0.4509 | 0.0033 | 0.0160 | 0.4316 |
| 1.88 to 2.50 | 0.3595 | 0.0060 | 0.0202 | 0.3334 |
| 2.50 to 3.13 | 0.3354 | 0.0050 | 0.0197 | 0.3106 |
| 3.13 to 3.75 | 0.1171 | 0.0039 | 0.0001 | 0.1131 |
| 3.75 to 4.38 | 0.1295 | 0.0031 | 0.0001 | 0.1263 |
| 4.38 to 5.01 | 0.0281 | 0.0006 | 0.0000 | 0.0276 |
| 5.01 to 5.63 | 0.0519 | 0.0006 | 0.0000 | 0.0514 |
| 5.63 to 6.26 | 0.1429 | 0.0004 | 0.0000 | 0.1424 |
| 6.26 to 6.88 | 0.0869 | 0.0000 | 0.0000 | 0.0869 |
| 6.88 to 7.51 | 0.0040 | 0.0000 | 0.0000 | 0.0040 |
| 10.64 to 11.26 | 0.1609 | 0.0006 | 0.1113 | 0.0490 |
| 11.26 to 11.89 | 0.0599 | 0.0145 | 0.0319 | 0.0135 |
| 11.89 to 12.51 | 0.2338 | 0.1586 | 0.0488 | 0.0264 |
| 13.14 to 13.77 | 0.0191 | 0.0181 | 0.0000 | 0.0010 |
| 13.77 to 14.39 | 0.0147 | 0.0138 | 0.0001 | 0.0008 |
| 14.39 to 15.02 | 0.0117 | 0.0110 | 0.0001 | 0.0006 |
| 15.02 to 15.64 | 0.0155 | 0.0146 | 0.0001 | 0.0008 |
| 15.64 to 16.27 | 0.1287 | 0.1189 | 0.0002 | 0.0096 |
| 16.27 to 16.89 | 0.0778 | 0.0723 | 0.0002 | 0.0054 |
| 16.89 to 17.52 | 0.0218 | 0.0209 | 0.0000 | 0.0008 |
| 17.52 to 18.15 | 0.0225 | 0.0217 | 0.0000 | 0.0007 |
| 18.15 to 18.77 | 0.0519 | 0.0505 | 0.0000 | 0.0015 |

#### Heat capacity and entropy

With x = hν/kT, a mode adds k·x²eˣ/(eˣ − 1)² to the heat capacity, k[x/(eˣ − 1) − ln(1 − e⁻ˣ)] to the entropy, and hν/2 + kT ln(1 − e⁻ˣ) to the free energy. These are averaged over the mesh, and given per atom. The mean square frequency is 60.26 THz², which corresponds to a Debye temperature of (h/k)·√(5⟨ν²⟩/3) = 481 K.

| T (K) | Free energy (meV) | Energy (meV) | Entropy (k) | Cv (k) | Cv (J/(g K)) |
| --- | --- | --- | --- | --- | --- |
| 0 | 35.02 | 35.02 | 0.0000 | 0.0000 | 0.0000 |
| 30 | 34.53 | 35.99 | 0.5652 | 0.9148 | 0.1181 |
| 40 | 33.91 | 36.90 | 0.8676 | 1.1867 | 0.1533 |
| 50 | 33.04 | 38.01 | 1.1552 | 1.3885 | 0.1793 |
| 75 | 29.85 | 41.39 | 1.7865 | 1.7174 | 0.2218 |
| 100 | 25.42 | 45.33 | 2.3115 | 1.9318 | 0.2495 |
| 125 | 19.94 | 49.68 | 2.7612 | 2.0994 | 0.2711 |
| 150 | 13.56 | 54.36 | 3.1566 | 2.2385 | 0.2891 |
| 200 | −1.55 | 64.49 | 3.8315 | 2.4504 | 0.3165 |
| 250 | −19.30 | 75.38 | 4.3948 | 2.5947 | 0.3351 |
| 300 | −39.30 | 86.78 | 4.8772 | 2.6932 | 0.3478 |
| 350 | −61.24 | 98.54 | 5.2978 | 2.7616 | 0.3566 |
| 400 | −84.88 | 110.55 | 5.6699 | 2.8104 | 0.3629 |
| 450 | −110.04 | 122.74 | 6.0031 | 2.8461 | 0.3676 |
| 500 | −136.57 | 135.07 | 6.3044 | 2.8729 | 0.3710 |
| 600 | −193.23 | 159.99 | 6.8317 | 2.9094 | 0.3757 |
| 700 | −254.09 | 185.17 | 7.2820 | 2.9324 | 0.3787 |
| 800 | −318.57 | 210.51 | 7.6747 | 2.9477 | 0.3807 |
| 900 | −386.23 | 235.96 | 8.0225 | 2.9583 | 0.3821 |
| 1000 | −456.73 | 261.49 | 8.3346 | 2.9661 | 0.3830 |

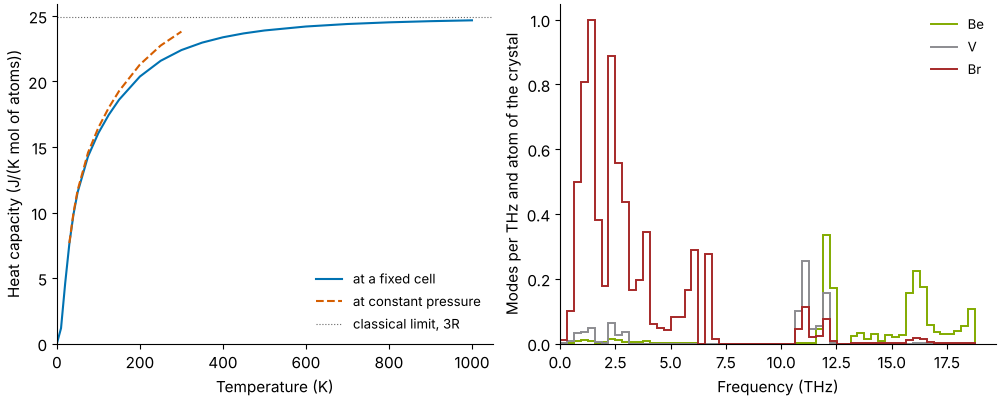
The lattice's heat capacity in S58 (left), and the density of the phonons from which it comes, divided among the elements by their shares of each mode's kinetic energy (right). The curve at constant pressure ends before the strain from warming passes 1.7% in the mean or 3% in one direction.

#### Stiffness

The cell was strained by ±0.6% in each of the six Voigt directions, with shears as engineering strains, and its atoms were relaxed each time. x, y and z are the Cartesian axes in which the conventional cell's unit vectors are a = (1.000, 0.000, −0.003), b = (0.000, 1.000, 0.000), c = (−0.111, 0.000, 0.994). Stresses are in GPa, and positive in tension.

| Strain | xx | yy | zz | yz | xz | xy | Energy (meV/atom) | Largest shift (Å) |
| --- | --- | --- | --- | --- | --- | --- | --- | --- |
| +xx | 0.091 | 0.020 | 0.034 | 0.000 | 0.015 | 0.000 | 0.052 | 0.009 |
| −xx | −0.099 | −0.022 | −0.036 | 0.000 | −0.017 | 0.000 | 0.055 | 0.009 |
| +yy | 0.020 | 0.220 | 0.032 | 0.000 | 0.005 | 0.000 | 0.121 | 0.008 |
| −yy | −0.022 | −0.224 | −0.034 | 0.000 | −0.005 | 0.000 | 0.123 | 0.007 |
| +zz | 0.034 | 0.032 | 0.100 | 0.000 | −0.011 | 0.000 | 0.057 | 0.009 |
| −zz | −0.036 | −0.035 | −0.108 | 0.000 | 0.013 | 0.000 | 0.060 | 0.009 |
| +yz | −0.001 | −0.001 | −0.001 | 0.040 | 0.000 | 0.004 | 0.024 | 0.009 |
| −yz | −0.001 | −0.001 | −0.001 | −0.040 | 0.000 | −0.004 | 0.024 | 0.009 |
| +xz | 0.015 | 0.005 | −0.012 | 0.000 | 0.034 | 0.000 | 0.021 | 0.006 |
| −xz | −0.017 | −0.005 | 0.011 | 0.000 | −0.034 | 0.000 | 0.021 | 0.006 |
| +xy | −0.001 | −0.001 | 0.000 | 0.004 | 0.000 | 0.030 | 0.018 | 0.009 |
| −xy | −0.001 | −0.001 | 0.000 | −0.004 | 0.000 | −0.030 | 0.018 | 0.009 |

Each column of the stiffness is the difference between two such stresses over 0.012. So C₁₁ = (0.091 − (−0.099))/0.012 = 15.8 GPa. Making the matrix symmetric and giving it the relaxed structure's symmetry changes no entry by more than 0.1 GPa.

| C (GPa) | xx | yy | zz | yz | xz | xy |
| --- | --- | --- | --- | --- | --- | --- |
| xx | 15.8 | 3.5 | 5.8 | 0.0 | 2.6 | 0.0 |
| yy | 3.5 | 37.0 | 5.5 | 0.0 | 0.8 | 0.0 |
| zz | 5.8 | 5.5 | 17.3 | 0.0 | −2.0 | 0.0 |
| yz | 0.0 | 0.0 | 0.0 | 6.6 | 0.0 | 0.7 |
| xz | 2.6 | 0.8 | −2.0 | 0.0 | 5.7 | 0.0 |
| xy | 0.0 | 0.0 | 0.0 | 0.7 | 0.0 | 4.9 |

Its least eigenvalue is 4.1 GPa, so it resists every strain. Its inverse is the compliance S, and one over the sum of S's upper left nine entries is the static bulk modulus under even pressure, 9.9 GPa.

#### Grüneisen parameters

The force constants were calculated again in each of the twelve strained cells. A mode with eigenvector e and angular frequency ω then has γᵢ = −⟨e|∂D/∂εᵢ|e⟩/(2ω²) = −∂ln ω/∂εᵢ, where D is the dynamical matrix, and its volume parameter is the mean of γ along x, y and z. The optical modes at Γ are these. Each tensor is given the relaxed structure's symmetry, since a supercell can have less. Modes within 0.005 THz share their mean. No separate long-range electric term is added to the phonons, so the splitting of longitudinal from transverse optical modes is missing at Γ and rough near it.

| Mode | THz | Mostly | γ xx | γ yy | γ zz | γ volume |
| --- | --- | --- | --- | --- | --- | --- |
| 4 | 0.63 | Br 93% | 2.93 | 4.41 | 3.94 | 3.76 |
| 5 | 0.65 | Br 92% | 3.10 | 3.81 | 3.39 | 3.43 |
| 6 | 0.71 | Br 93% | 4.37 | 5.16 | 3.09 | 4.21 |
| 7 | 0.72 | Br 92% | 4.60 | 4.69 | 2.95 | 4.08 |
| 8 | 0.85 | Br 91% | 4.53 | 4.33 | 2.85 | 3.90 |
| 9 | 0.85 | Br 90% | 4.53 | 4.33 | 2.85 | 3.90 |
| 10 | 0.87 | Br 90% | 2.41 | 5.00 | 4.80 | 4.07 |
| 11 | 0.90 | Br 89% | 2.65 | 4.11 | 4.45 | 3.74 |
| 12 | 0.93 | Br 98% | 4.87 | 2.34 | 3.19 | 3.47 |
| 13 | 0.94 | Br 92% | 4.56 | 1.46 | 2.71 | 2.91 |
| 14 | 0.95 | Br 92% | 4.56 | 1.46 | 2.71 | 2.91 |
| 15 | 1.07 | Br 99% | 3.40 | 3.15 | 3.27 | 3.27 |
| 16 | 1.08 | Br 98% | 4.15 | 2.64 | 3.34 | 3.38 |
| 17 | 1.18 | Br 95% | 2.72 | 2.00 | 5.41 | 3.37 |
| 18 | 1.19 | Br 94% | 2.56 | 1.55 | 5.67 | 3.26 |
| 19 | 1.24 | Br 92% | 6.22 | 2.12 | 1.99 | 3.44 |
| 20 | 1.26 | Br 92% | 6.21 | 1.64 | 2.20 | 3.35 |
| 21 | 1.37 | Br 99% | 3.21 | 3.55 | 1.97 | 2.91 |
| 22 | 1.39 | Br 99% | 1.76 | 4.61 | 2.88 | 3.08 |
| 23 | 1.42 | Br 99% | 3.09 | 3.31 | 3.05 | 3.15 |
| 24 | 1.42 | Br 97% | 3.09 | 3.31 | 3.05 | 3.15 |
| 25 | 1.44 | Br 96% | 2.71 | 3.04 | 3.80 | 3.19 |
| 26 | 1.47 | Br 96% | 2.82 | 2.92 | 3.54 | 3.09 |
| 27 | 1.47 | Br 99% | 2.82 | 2.92 | 3.54 | 3.09 |
| 28 | 1.49 | Br 96% | 3.07 | 2.97 | 3.22 | 3.09 |
| 29 | 1.52 | Br 98% | 4.87 | 0.93 | 3.18 | 2.99 |
| 30 | 1.57 | Br 97% | 3.39 | 3.09 | 2.81 | 3.09 |
| 31 | 1.74 | Br 100% | 2.45 | 0.99 | 1.49 | 1.64 |
| 32 | 1.85 | Br 99% | 3.70 | 0.73 | 1.46 | 1.96 |
| 33 | 1.93 | Br 100% | 3.66 | 0.42 | 1.70 | 1.92 |
| 34 | 2.41 | Br 84% | 0.61 | −0.06 | −0.63 | −0.03 |
| 35 | 2.42 | Br 85% | −0.58 | 0.31 | 0.54 | 0.09 |
| 36 | 2.44 | Br 84% | 0.52 | 0.00 | −0.27 | 0.08 |
| 37 | 2.45 | Br 86% | −0.56 | 0.58 | 0.79 | 0.27 |
| 38 | 2.46 | Br 84% | 0.82 | −0.04 | −0.59 | 0.06 |
| 39 | 2.48 | Br 85% | −0.06 | 0.53 | 0.58 | 0.35 |
| 40 | 2.49 | Br 99% | 1.24 | 0.53 | 0.52 | 0.76 |
| 41 | 2.52 | Br 99% | 1.18 | 0.77 | 0.89 | 0.95 |
| 42 | 2.53 | Br 98% | 1.18 | 0.77 | 0.89 | 0.95 |
| 43 | 2.62 | Br 98% | 0.48 | 1.80 | 0.47 | 0.92 |
| 44 | 2.73 | Br 97% | 1.11 | 1.52 | 0.50 | 1.04 |
| 45 | 2.85 | Br 97% | 1.41 | 1.39 | 0.57 | 1.13 |
| 46 | 2.90 | Br 90% | 0.46 | 0.04 | 1.16 | 0.55 |
| 47 | 2.90 | Br 89% | 0.65 | −0.15 | 0.90 | 0.47 |
| 48 | 2.94 | Br 88% | 0.70 | −0.13 | 0.91 | 0.49 |
| 49 | 3.14 | Br 98% | 0.51 | 1.07 | 0.44 | 0.67 |
| 50 | 3.15 | Br 98% | 0.51 | 1.07 | 0.44 | 0.67 |
| 51 | 3.17 | Br 98% | 0.70 | 1.05 | 0.26 | 0.67 |
| 52 | 3.19 | Br 98% | 0.31 | 1.05 | 0.83 | 0.73 |
| 53 | 3.20 | Br 98% | 0.55 | 1.10 | 0.78 | 0.81 |
| 54 | 3.24 | Br 98% | 0.89 | 0.85 | 0.35 | 0.70 |
| 55 | 3.27 | Br 95% | −0.02 | 0.24 | 0.36 | 0.19 |
| 56 | 3.28 | Br 95% | −0.03 | 0.16 | 0.23 | 0.12 |
| 57 | 3.33 | Br 95% | 0.12 | 0.26 | 0.22 | 0.20 |
| 58 | 3.33 | Br 95% | 0.12 | 0.26 | 0.22 | 0.20 |
| 59 | 3.34 | Br 95% | 0.17 | 0.21 | 0.04 | 0.14 |
| 60 | 3.36 | Br 95% | 0.29 | 0.29 | 0.06 | 0.21 |
| 61 | 5.12 | Br 97% | 0.12 | −0.32 | 0.18 | 0.00 |
| 62 | 5.12 | Br 97% | 0.12 | −0.32 | 0.18 | 0.00 |
| 63 | 5.13 | Br 97% | 0.12 | −0.32 | 0.18 | 0.00 |
| 64 | 5.20 | Br 100% | 0.09 | 0.63 | 0.15 | 0.29 |
| 65 | 5.22 | Br 100% | 0.13 | 0.66 | 0.17 | 0.32 |
| 66 | 5.22 | Br 100% | 0.13 | 0.66 | 0.17 | 0.32 |
| 67 | 6.15 | Br 100% | 0.14 | 0.29 | 0.19 | 0.21 |
| 68 | 6.15 | Br 100% | 0.14 | 0.29 | 0.19 | 0.21 |
| 69 | 6.17 | Br 100% | 0.16 | 0.31 | 0.21 | 0.23 |
| 70 | 6.82 | Br 100% | 0.11 | 0.00 | 0.21 | 0.11 |
| 71 | 6.83 | Br 100% | 0.12 | 0.00 | 0.22 | 0.11 |
| 72 | 6.98 | Br 100% | 0.18 | 0.00 | 0.21 | 0.13 |
| 73 | 10.84 | V 69% | −0.03 | 0.19 | 0.05 | 0.07 |
| 74 | 10.93 | V 69% | −0.05 | 0.19 | 0.06 | 0.07 |
| 75 | 11.08 | V 69% | 0.06 | 0.18 | −0.02 | 0.07 |
| 76 | 11.11 | V 69% | 0.31 | 0.10 | −0.21 | 0.07 |
| 77 | 11.26 | V 70% | −0.08 | 0.25 | 0.16 | 0.11 |
| 78 | 11.33 | V 70% | −0.25 | 0.31 | 0.30 | 0.12 |
| 79 | 11.80 | V 73% | 0.24 | −0.18 | 0.16 | 0.07 |
| 80 | 11.82 | V 73% | 0.18 | −0.15 | 0.23 | 0.09 |
| 81 | 11.84 | V 71% | 0.25 | −0.16 | 0.17 | 0.09 |
| 82 | 11.85 | Be 94% | 0.16 | 0.84 | 0.22 | 0.40 |
| 83 | 11.85 | Be 94% | 0.16 | 0.84 | 0.22 | 0.40 |
| 84 | 11.87 | Be 94% | 0.09 | 0.85 | 0.27 | 0.40 |
| 85 | 11.91 | Be 95% | 0.19 | 0.80 | 0.13 | 0.37 |
| 86 | 11.92 | Be 94% | 0.16 | 0.80 | 0.18 | 0.38 |
| 87 | 11.92 | Be 95% | 0.16 | 0.80 | 0.18 | 0.38 |
| 88 | 13.38 | Be 95% | 0.14 | 0.44 | 0.19 | 0.26 |
| 89 | 13.39 | Be 95% | 0.13 | 0.43 | 0.20 | 0.25 |
| 90 | 13.39 | Be 95% | 0.13 | 0.43 | 0.20 | 0.25 |
| 91 | 15.91 | Be 92% | −0.08 | 0.72 | 0.08 | 0.24 |
| 92 | 16.12 | Be 92% | 0.03 | 0.68 | −0.04 | 0.22 |
| 93 | 16.32 | Be 92% | −0.04 | 0.71 | 0.11 | 0.26 |
| 94 | 16.40 | Be 92% | 0.12 | 0.73 | −0.11 | 0.25 |
| 95 | 16.55 | Be 92% | 0.10 | 0.72 | −0.03 | 0.26 |
| 96 | 16.61 | Be 92% | −0.01 | 0.72 | 0.13 | 0.28 |
| 97 | 18.67 | Be 97% | 0.03 | 0.70 | 0.07 | 0.27 |
| 98 | 18.72 | Be 97% | 0.05 | 0.68 | 0.08 | 0.27 |
| 99 | 18.77 | Be 97% | 0.07 | 0.67 | 0.07 | 0.27 |

Over the whole mesh, with the branches numbered by frequency at each wave vector:

| Branch | Range (THz) | Mean γ | Its standard deviation | Heat capacity at 300 K (k) | Mostly |
| --- | --- | --- | --- | --- | --- |
| 1 | 0.11 to 0.84 | 3.11 | 0.39 | 0.999 | Br 92% |
| 2 | 0.17 to 0.86 | 2.98 | 0.35 | 0.999 | Br 92% |
| 3 | 0.24 to 0.90 | 2.95 | 0.33 | 0.999 | Br 92% |
| 4 | 0.49 to 0.98 | 2.89 | 0.30 | 0.999 | Br 93% |
| 5 | 0.56 to 1.00 | 2.90 | 0.35 | 0.998 | Br 93% |
| 6 | 0.65 to 1.02 | 2.94 | 0.34 | 0.998 | Br 93% |
| 7 | 0.73 to 1.06 | 2.94 | 0.40 | 0.998 | Br 93% |
| 8 | 0.75 to 1.09 | 2.95 | 0.36 | 0.998 | Br 94% |
| 9 | 0.79 to 1.15 | 2.96 | 0.44 | 0.998 | Br 94% |
| 10 | 0.82 to 1.17 | 2.92 | 0.42 | 0.998 | Br 94% |
| 11 | 0.86 to 1.20 | 2.94 | 0.43 | 0.998 | Br 94% |
| 12 | 0.88 to 1.23 | 2.92 | 0.41 | 0.997 | Br 94% |
| 13 | 0.92 to 1.25 | 2.92 | 0.42 | 0.997 | Br 94% |
| 14 | 0.94 to 1.29 | 2.90 | 0.31 | 0.997 | Br 94% |
| 15 | 0.98 to 1.31 | 2.92 | 0.25 | 0.997 | Br 94% |
| 16 | 1.04 to 1.34 | 2.92 | 0.23 | 0.997 | Br 94% |
| 17 | 1.10 to 1.35 | 2.92 | 0.22 | 0.997 | Br 94% |
| 18 | 1.13 to 1.37 | 2.92 | 0.24 | 0.996 | Br 94% |
| 19 | 1.18 to 1.39 | 2.89 | 0.25 | 0.996 | Br 94% |
| 20 | 1.22 to 1.42 | 2.87 | 0.23 | 0.996 | Br 94% |
| 21 | 1.27 to 1.46 | 2.78 | 0.34 | 0.996 | Br 94% |
| 22 | 1.33 to 1.48 | 2.77 | 0.30 | 0.996 | Br 95% |
| 23 | 1.36 to 1.49 | 2.78 | 0.35 | 0.996 | Br 94% |
| 24 | 1.38 to 1.52 | 2.84 | 0.34 | 0.995 | Br 94% |
| 25 | 1.42 to 1.57 | 2.46 | 0.48 | 0.995 | Br 97% |
| 26 | 1.44 to 1.66 | 2.41 | 0.51 | 0.995 | Br 97% |
| 27 | 1.47 to 1.70 | 2.48 | 0.43 | 0.995 | Br 98% |
| 28 | 1.49 to 2.01 | 2.27 | 0.66 | 0.994 | Br 98% |
| 29 | 1.51 to 2.07 | 2.25 | 0.66 | 0.993 | Br 98% |
| 30 | 1.55 to 2.13 | 2.06 | 0.72 | 0.993 | Br 99% |
| 31 | 1.67 to 2.22 | 1.08 | 0.59 | 0.992 | Br 97% |
| 32 | 1.77 to 2.23 | 1.20 | 0.65 | 0.992 | Br 97% |
| 33 | 1.84 to 2.25 | 1.30 | 0.67 | 0.991 | Br 97% |
| 34 | 2.16 to 2.42 | 0.44 | 0.30 | 0.988 | Br 92% |
| 35 | 2.17 to 2.43 | 0.50 | 0.29 | 0.988 | Br 92% |
| 36 | 2.17 to 2.45 | 0.54 | 0.27 | 0.988 | Br 92% |
| 37 | 2.18 to 2.46 | 0.56 | 0.28 | 0.988 | Br 92% |
| 38 | 2.21 to 2.47 | 0.52 | 0.25 | 0.988 | Br 91% |
| 39 | 2.23 to 2.48 | 0.57 | 0.20 | 0.988 | Br 92% |
| 40 | 2.27 to 2.51 | 0.68 | 0.30 | 0.988 | Br 93% |
| 41 | 2.29 to 2.53 | 0.80 | 0.30 | 0.987 | Br 94% |
| 42 | 2.37 to 2.53 | 0.80 | 0.30 | 0.987 | Br 94% |
| 43 | 2.40 to 2.68 | 0.72 | 0.29 | 0.986 | Br 93% |
| 44 | 2.45 to 2.76 | 0.77 | 0.30 | 0.986 | Br 93% |
| 45 | 2.47 to 2.85 | 0.73 | 0.30 | 0.985 | Br 92% |
| 46 | 2.49 to 2.89 | 0.48 | 0.14 | 0.985 | Br 90% |
| 47 | 2.50 to 2.92 | 0.53 | 0.09 | 0.985 | Br 90% |
| 48 | 2.52 to 2.94 | 0.63 | 0.17 | 0.985 | Br 91% |
| 49 | 2.53 to 3.10 | 0.53 | 0.18 | 0.984 | Br 93% |
| 50 | 2.56 to 3.11 | 0.68 | 0.31 | 0.983 | Br 94% |
| 51 | 2.63 to 3.14 | 0.82 | 0.43 | 0.983 | Br 96% |
| 52 | 2.86 to 3.14 | 0.36 | 0.16 | 0.982 | Br 91% |
| 53 | 2.88 to 3.16 | 0.43 | 0.15 | 0.981 | Br 92% |
| 54 | 2.89 to 3.18 | 0.48 | 0.11 | 0.981 | Br 92% |
| 55 | 3.30 to 3.85 | 0.25 | 0.08 | 0.973 | Br 97% |
| 56 | 3.33 to 3.86 | 0.29 | 0.08 | 0.973 | Br 97% |
| 57 | 3.36 to 3.88 | 0.32 | 0.08 | 0.972 | Br 97% |
| 58 | 3.38 to 3.95 | 0.36 | 0.04 | 0.971 | Br 97% |
| 59 | 3.38 to 3.96 | 0.39 | 0.04 | 0.971 | Br 97% |
| 60 | 3.39 to 3.97 | 0.41 | 0.05 | 0.970 | Br 97% |
| 61 | 3.94 to 5.06 | 0.19 | 0.14 | 0.959 | Br 98% |
| 62 | 3.95 to 5.06 | 0.21 | 0.14 | 0.959 | Br 98% |
| 63 | 3.96 to 5.07 | 0.23 | 0.15 | 0.959 | Br 98% |
| 64 | 5.26 to 5.93 | 0.19 | 0.01 | 0.935 | Br 99% |
| 65 | 5.27 to 5.93 | 0.20 | 0.01 | 0.935 | Br 99% |
| 66 | 5.27 to 5.94 | 0.21 | 0.01 | 0.935 | Br 99% |
| 67 | 5.98 to 6.15 | 0.21 | 0.00 | 0.925 | Br 100% |
| 68 | 5.99 to 6.16 | 0.21 | 0.00 | 0.924 | Br 100% |
| 69 | 5.99 to 6.17 | 0.22 | 0.01 | 0.924 | Br 100% |
| 70 | 6.76 to 6.82 | 0.10 | 0.00 | 0.907 | Br 100% |
| 71 | 6.76 to 6.86 | 0.11 | 0.01 | 0.907 | Br 100% |
| 72 | 6.77 to 6.96 | 0.12 | 0.01 | 0.906 | Br 100% |
| 73 | 10.84 to 10.95 | 0.07 | 0.01 | 0.781 | V 69% |
| 74 | 10.91 to 11.00 | 0.07 | 0.01 | 0.779 | V 69% |
| 75 | 10.98 to 11.14 | 0.07 | 0.01 | 0.776 | V 69% |
| 76 | 11.06 to 11.27 | 0.10 | 0.02 | 0.773 | V 69% |
| 77 | 11.13 to 11.37 | 0.10 | 0.01 | 0.771 | V 69% |
| 78 | 11.18 to 11.44 | 0.12 | 0.01 | 0.768 | V 69% |
| 79 | 11.80 to 12.07 | 0.09 | 0.01 | 0.744 | V 71% |
| 80 | 11.82 to 12.08 | 0.09 | 0.01 | 0.744 | V 70% |
| 81 | 11.83 to 12.08 | 0.12 | 0.06 | 0.743 | V 64% |
| 82 | 11.85 to 12.26 | 0.40 | 0.02 | 0.740 | Be 91% |
| 83 | 11.85 to 12.27 | 0.39 | 0.05 | 0.740 | Be 87% |
| 84 | 11.87 to 12.29 | 0.40 | 0.01 | 0.739 | Be 93% |
| 85 | 11.91 to 12.31 | 0.39 | 0.02 | 0.738 | Be 95% |
| 86 | 11.92 to 12.32 | 0.39 | 0.01 | 0.738 | Be 94% |
| 87 | 11.93 to 12.32 | 0.39 | 0.01 | 0.738 | Be 94% |
| 88 | 13.42 to 15.70 | 0.22 | 0.02 | 0.644 | Be 94% |
| 89 | 13.43 to 15.78 | 0.21 | 0.02 | 0.640 | Be 94% |
| 90 | 13.45 to 15.85 | 0.20 | 0.03 | 0.632 | Be 93% |
| 91 | 15.79 to 16.13 | 0.23 | 0.02 | 0.598 | Be 92% |
| 92 | 15.97 to 16.18 | 0.22 | 0.01 | 0.593 | Be 92% |
| 93 | 16.03 to 16.37 | 0.23 | 0.02 | 0.589 | Be 92% |
| 94 | 16.12 to 16.64 | 0.23 | 0.02 | 0.583 | Be 93% |
| 95 | 16.27 to 16.95 | 0.23 | 0.03 | 0.577 | Be 93% |
| 96 | 16.33 to 17.06 | 0.23 | 0.03 | 0.573 | Be 93% |
| 97 | 17.06 to 18.67 | 0.25 | 0.02 | 0.521 | Be 97% |
| 98 | 17.12 to 18.72 | 0.24 | 0.02 | 0.518 | Be 97% |
| 99 | 17.36 to 18.77 | 0.24 | 0.02 | 0.514 | Be 97% |

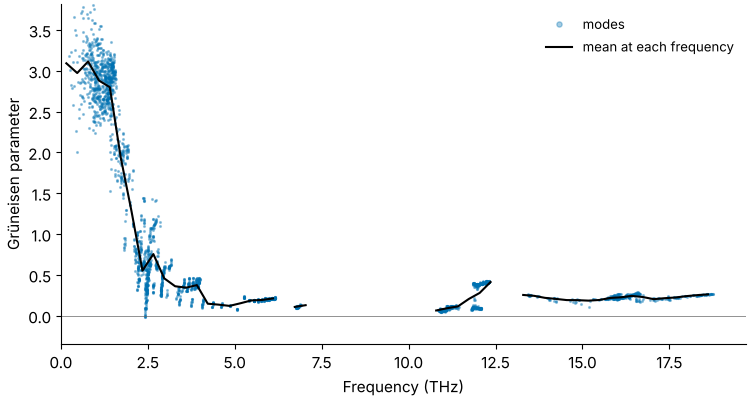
The volume Grüneisen parameters of 2,500 modes of S58 picked at random from the mesh, of which 7 lie outside the plot. A positive one softens as the crystal swells. Modes with a negative one hold 0.1% of the heat capacity at 300 K.

#### Expansion to first order

Warming at a fixed cell builds up a thermal pressure, positive in compression, whose slope with temperature is Σ c·γᵢ/V over the modes, where c is a mode's heat capacity. Letting the cell yield turns that into α = S·Σ c·γ/V. At 300 K, Cv = 2.6932 k per atom and V = 28.876 Å³ per atom, so Cv/V = 1.2877 MPa/K.

| Direction | γ, weighted by heat capacity | Thermal pressure's slope (MPa/K) | α (10⁻⁶/K) |
| --- | --- | --- | --- |
| xx | 1.340 | 1.726 | 96.34 |
| yy | 1.091 | 1.405 | 23.45 |
| zz | 1.195 | 1.539 | 43.34 |
| yz | 0.000 | 0.000 | 0.00 |
| xz | −0.073 | −0.095 | −49.29 |
| xy | 0.000 | 0.000 | 0.00 |

The first three add up to a volume coefficient of 163.1×10⁻⁶/K, and the shears are engineering strains. The tensor's principal values are 23.5, 33.7, 106.0×10⁻⁶/K. Zero-point motion alone swells the static cell by 0.77% in volume. The heat capacity at constant pressure adds T·V·α·C·α, which is 0.1698 k per atom at 300 K.

| T (K) | γ = αBV/Cv | α along a (10⁻⁶/K) | along b | along c | α volume | Volume over the static one (%) | Cp (J/(K mol of atoms)) |
| --- | --- | --- | --- | --- | --- | --- | --- |
| 30 | 2.392 | 64.52 | 12.63 | 32.53 | 105.42 | 0.914 | 7.666 |
| 40 | 2.156 | 75.62 | 14.96 | 37.71 | 123.24 | 1.030 | 9.976 |
| 50 | 2.000 | 82.04 | 16.42 | 40.82 | 133.79 | 1.159 | 11.705 |
| 75 | 1.773 | 89.58 | 18.37 | 44.73 | 146.70 | 1.512 | 14.568 |
| 100 | 1.638 | 92.60 | 19.44 | 46.52 | 152.42 | 1.886 | 16.477 |
| 125 | 1.539 | 94.10 | 20.24 | 47.53 | 155.66 | 2.272 | 17.995 |
| 150 | 1.463 | 94.95 | 20.94 | 48.16 | 157.81 | 2.664 | 19.276 |
| 200 | 1.360 | 95.83 | 22.07 | 48.87 | 160.51 | 3.460 | 21.287 |
| 250 | 1.297 | 96.26 | 22.88 | 49.23 | 162.11 | 4.267 | 22.737 |
| 300 | 1.257 | 96.49 | 23.45 | 49.44 | 163.13 | 5.080 | 23.804 |

Under 30 K the mesh is too coarse for the few modes that count. By 350 K the strain from warming has passed 1.7% in the mean or 3% in one direction, and a theory of first order gives no value.

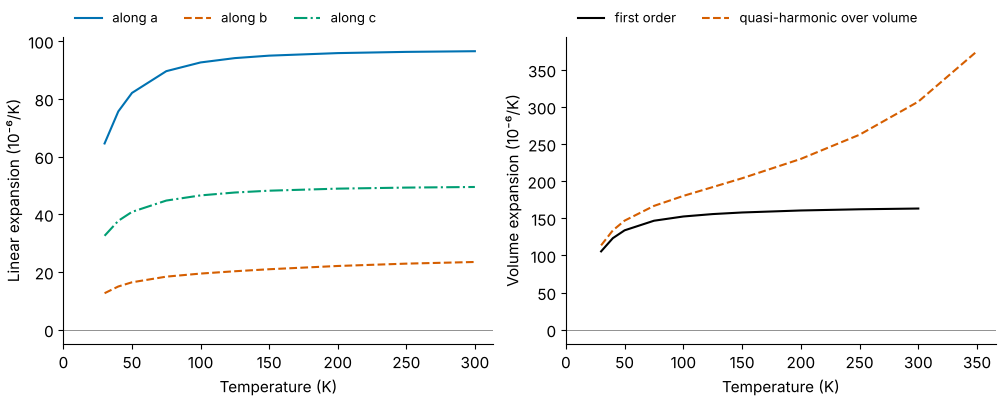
The coefficients of thermal expansion of S58, along the conventional cell's axes to first order (left) and of its volume (right). The first-order curves end before the strain from warming passes 1.7% in the mean or 3% in one direction. The quasi-harmonic curve ends where its least free energy leaves the volumes in the fit, or at 1,000 K.

#### The quasi-harmonic approximation over volume

At each of these volumes the cell's shape and the atoms were relaxed in the static potential, and the phonons were calculated again. Energies are in meV per atom, the static one being measured from the static minimum.

| Change (%) | Volume (Å³/atom) | Static energy | Static pressure (GPa) | Lowest mode (THz) | Mean (THz) | Phonons' free energy at 0 K | 300 K | 600 K | 900 K | In the fit |
| --- | --- | --- | --- | --- | --- | --- | --- | --- | --- | --- |
| −3.5 | 27.866 | 1.22 | 0.408 | 0.12 | 5.729 | 35.54 | −36.11 | −186.96 | −376.85 | yes |
| −2.0 | 28.299 | 0.38 | 0.218 | 0.11 | 5.691 | 35.31 | −37.50 | −189.68 | −380.92 | yes |
| −1.0 | 28.588 | 0.09 | 0.104 | 0.11 | 5.668 | 35.16 | −38.40 | −191.46 | −383.59 | yes |
| 0.0 | 28.876 | 0.00 | 0.000 | 0.11 | 5.645 | 35.02 | −39.30 | −193.23 | −386.23 | yes |
| 1.0 | 29.165 | 0.09 | −0.095 | 0.11 | 5.623 | 34.88 | −40.22 | −195.05 | −388.95 | yes |
| 2.0 | 29.454 | 0.34 | −0.181 | 0.10 | 5.602 | 34.75 | −41.13 | −196.84 | −391.62 | yes |
| 3.5 | 29.887 | 0.98 | −0.295 | 0.09 | 5.572 | 34.57 | −42.48 | −199.50 | −395.61 | yes |
| 5.0 | 30.320 | 1.92 | −0.393 | 0.09 | 5.544 | 34.39 | −43.82 | −202.16 | −399.58 | yes |
| 7.0 | 30.898 | 3.54 | −0.501 | 0.09 | 5.510 | 34.18 | −45.60 | −205.66 | −404.82 | yes |
| 9.5 | 31.620 | 6.04 | −0.605 | 0.07 | 5.472 | 33.95 | −47.89 | −210.21 | −411.62 | yes |

The static energy is fitted by a third-order Birch–Murnaghan curve, which gives the calculated pressures within 0.01 GPa, and the phonons' free energy by a parabola, which misses it at 300 K by at most 0.029 meV per atom. Their sum F is least at the equilibrium volume. There B = V·∂²F/∂V², α = (∂s/∂V)/B with s the entropy, and Cp = Cv + T·V·B·α².

| T (K) | Volume (Å³/atom) | B (GPa) | α volume (10⁻⁶/K) | The same to first order | Cp (J/(K mol of atoms)) |
| --- | --- | --- | --- | --- | --- |
| 0 | 29.1017 | 9.6 | 0.0 | 0.0 | 0.000 |
| 50 | 29.2246 | 9.1 | 146.8 | 133.8 | 11.802 |
| 75 | 29.3401 | 8.8 | 166.7 | 146.7 | 14.667 |
| 100 | 29.4677 | 8.5 | 180.1 | 152.4 | 16.604 |
| 125 | 29.6047 | 8.1 | 192.0 | 155.7 | 18.173 |
| 150 | 29.7521 | 7.7 | 203.9 | 157.8 | 19.526 |
| 200 | 30.0758 | 7.0 | 230.0 | 160.5 | 21.757 |
| 250 | 30.4475 | 6.1 | 262.5 | 162.1 | 23.564 |
| 300 | 30.8820 | 5.3 | 307.1 | 163.1 | 25.216 |
| 350 | 31.4085 | 4.3 | 375.0 | none | 27.040 |

By 400 K the least free energy has left the volumes in the fit, and no value is given.

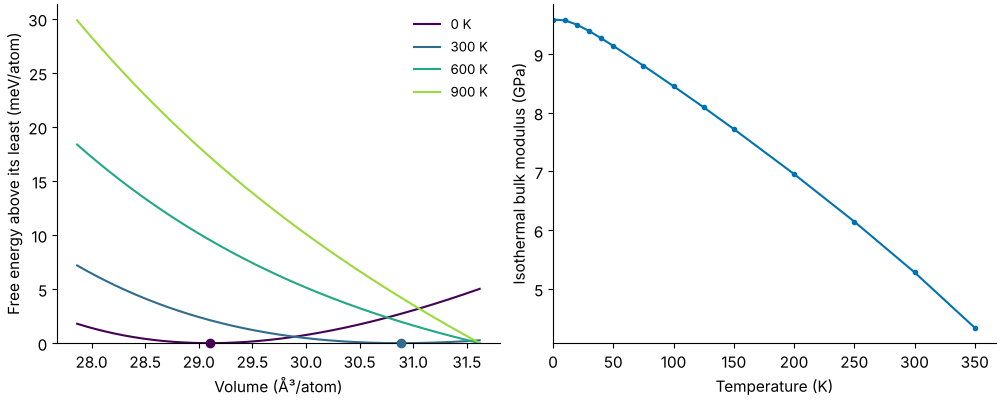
The fitted quasi-harmonic free energy of S58 against volume, each curve measured from its own lowest value, with a dot on each minimum that lies inside the range (left). The bulk modulus is the curvature at the minimum (right).

#### Error bars

The first-order calculation was repeated with a supercell of 627 atoms, a mesh of 10×4×4 and strains of ±1.0%. Its lowest mode is 0.16 THz. At 300 K the two runs give the following.

| Run | α along a (10⁻⁶/K) | along b | along c | α volume | γ = αBV/Cv | Static B (GPa) | Cp (J/(K mol of atoms)) | Entropy (J/(K mol of atoms)) |
| --- | --- | --- | --- | --- | --- | --- | --- | --- |
| Main | 96.49 | 23.45 | 49.44 | 163.13 | 1.26 | 9.92 | 23.80 | 40.55 |
| Repeated | 95.88 | 22.64 | 51.37 | 163.96 | 1.26 | 9.92 | 23.81 | 40.56 |

The fit over volume was repeated without an outer volume.

| Fit | B (GPa) | α volume (10⁻⁶/K) |
| --- | --- | --- |
| All volumes | 5.28 | 307.09 |
| Without the smallest | 5.23 | 310.77 |
| Without the largest | 5.48 | 291.78 |

| Value | Source | Arithmetic | Change |
| --- | --- | --- | --- |
| Volume expansion, first order (10⁻⁶/K) | supercell, mesh and strain | 163.96 − 163.13 | 0.83 |
| Volume expansion, first order (10⁻⁶/K) | the two theories | 307.09 − 163.13 | 143.96 |
| Volume expansion, quasi-harmonic over volume (10⁻⁶/K) | the two theories | 163.13 − 307.09 | −143.96 |
| Volume expansion, quasi-harmonic over volume (10⁻⁶/K) | the fit's range | 291.78 − 307.09 | −15.31 |
| Grüneisen parameter, αBV/Cv | supercell, mesh and strain | 1.26 − 1.26 | 0.00 |
| Grüneisen parameter, αBV/Cv | the two theories | 143.96 × 0.0077, which is BV/Cv in 10⁶ K | 1.11 |
| Cp (J/(K mol of atoms)) | supercell, mesh and strain | 23.81 − 23.80 | 0.01 |
| Cp (J/(K mol of atoms)) | the expansion's bar | 2 × 143.96/163.13 × 1.41, which is Cp − Cv | 2.49 |
| Vibrational entropy (J/(K mol of atoms)) | supercell, mesh and strain | 40.56 − 40.55 | 0.01 |
| Static bulk modulus (GPa) | supercell, mesh and strain | 9.92 − 9.92 | 0.00 |
| Bulk modulus, quasi-harmonic over volume (GPa) | the fit's range | 5.48 − 5.28 | 0.20 |

A value's bar is the root of the sum of the squares of its changes, and at least one in the last place that is printed.

### The polymorph's values

| At 300 K | Value | Error bar | The bar covers |
| --- | --- | --- | --- |
| Volume expansion, first order (10⁻⁶/K) | 163.1 | ±144.0 | supercell, mesh and strain; the two theories |
| Volume expansion, quasi-harmonic over volume (10⁻⁶/K) | 307.1 | ±144.8 | the two theories; the fit's range |
| Grüneisen parameter, αBV/Cv | 1.26 | ±1.11 | supercell, mesh and strain; the two theories |
| Cp (J/(K mol of atoms)) | 23.80 | ±2.49 | supercell, mesh and strain; the expansion's bar |
| Vibrational entropy (J/(K mol of atoms)) | 40.55 | ±0.01 | supercell, mesh and strain |
| Static bulk modulus (GPa) | 9.9 | ±0.1 | supercell, mesh and strain |
| Bulk modulus, quasi-harmonic over volume (GPa) | 5.3 | ±0.2 | the fit's range |
| Cp (J/(g K)) | 0.370 | ±0.039 | supercell, mesh and strain; the expansion's bar |
| Debye temperature of the hot limit, from the mean square frequency (K) | 481 | not calculated | nothing |

The linear expansion of S58 at 300 K, to first order and in 10⁻⁶/K, is:

| Run | Along a | Along b | Along c | Least principal value | Middle | Greatest |
| --- | --- | --- | --- | --- | --- | --- |
| Main | 96.5 | 23.5 | 49.4 | 23.5 | 33.7 | 106.0 |
| Repeated with other settings | 95.9 | 22.6 | 51.4 | 22.6 | 36.3 | 105.0 |

As a test, six supercells were drawn from the harmonic phonons' own distribution of displacements, with zero-point motion. This is the rms force that the harmonic constants miss in them, as a share of the whole, at the first of 100, 300 and 600 K where it passes 40%. The test's supercell is smaller than the phonons', and has harmonic constants of its own. A large share need not shift an element's mean frequency much.

| T (K) | All atoms of S58 | Be | V | Br |
| --- | --- | --- | --- | --- |
| 600 | 49% | 37% | 47% | 53% |

No bar covers anharmonicity beyond the quasi-harmonic level or the functional's error. The potential has no spins, so magnetic order, its heat capacity and its coupling to the lattice are left out. In S58 49% of the rms force at 600 K isn't harmonic, so its values at that temperature and above are rough. No separate long-range electric term is added to the phonons, so the splitting of longitudinal from transverse optical modes is missing at Γ and rough near it. Values above room temperature assume that the phase survives.

## Thermal conductivity of the lattice of polymorph S58

The phonons here are calculated in the learned interatomic potential that was used for the structure search.

Phonons carry heat in two ways. Each mode travels as a particle until it is scattered, which gives κ = Σ c·v·v·τ/V from its heat capacity c, group velocity v and lifetime τ. Where branches lie closer together than their widths, heat also passes between them like a wave. That second part, the coherence, comes from the terms of the Green–Kubo formula that join two different branches at one wave vector, each weighted by a Lorentzian of their difference in frequency with the sum of their widths. It is negligible in simple crystals, but its share grows with temperature, and it can dominate in large or soft cells. Both need the modes' widths, and so the cubic part of the energy.

### Polymorph S58

The structure (33 atoms in the primitive cell) is at rest in the potential, and its harmonic constants come from a supercell of 1584 atoms.

#### How anharmonic it is

Six supercells were drawn at each temperature from the harmonic phonons' own distribution of displacements, with zero-point motion and without modes under 0.3 THz. The measure is the rms of the force that the harmonic constants miss, over the rms of the whole force. The test's supercell is smaller than the phonons', and has harmonic constants of its own. Perturbation theory is taken here to be rough where that passes 0.4.

| T (K) | All atoms | Be | V | Br |
| --- | --- | --- | --- | --- |
| 100 | 0.221 | 0.219 | 0.207 | 0.230 |
| 300 | 0.345 | 0.283 | 0.349 | 0.368 |
| 600 | 0.492 | 0.367 | 0.468 | 0.529 |

#### Third-order force constants

Each atom of the primitive cell was moved by ±0.03 Å along each axis, together with each atom within 6.61 Å of it, in a supercell of 132 atoms. That took 48,780 supercells. From the force F on a third atom, Φ = −[F(+,+) − F(+,−) − F(−,+) + F(−,−)]/(4h²), where h is the step. The constants were kept for the 27,303 ordered sets of three atoms, the first in the primitive cell, that all lie within that range of one another. They should not depend on the order of the three, and averaging over the orders changed them by 0.46%. They should also sum to zero over any one atom, since moving the whole crystal costs nothing. The cut-off breaks that rule slightly, and restoring it changed them by 0.71%.

#### Widths

A mode decays into two others, or merges with one, at a rate given by the golden rule, and its width is that rate over 2π. The sum runs over a mesh of 144 wave vectors, of which 50 are distinct, with tetrahedra for the conservation of energy. Natural isotopes add a width that doesn't depend on temperature. Widths here are full widths in THz, and a lifetime is τ = 1/(2π × width). These are the optical modes at Γ. The rule fails for a mode that is wider than its frequency, and overstates the isotopes' width in a flat branch. No separate long-range electric term is added to the phonons, so the splitting of longitudinal from transverse optical modes is missing at Γ and rough near it.

| Mode | THz | Width at 100 K | 300 K | 600 K | From isotopes | Lifetime at 300 K (ps) |
| --- | --- | --- | --- | --- | --- | --- |
| 4 | 0.63 | 0.0185 | 0.0579 | 0.1163 | 0.0000 | 2.75 |
| 5 | 0.65 | 0.0150 | 0.0465 | 0.0933 | 0.0000 | 3.42 |
| 6 | 0.71 | 0.0110 | 0.0340 | 0.0683 | 0.0000 | 4.67 |
| 7 | 0.72 | 0.0118 | 0.0362 | 0.0727 | 0.0000 | 4.39 |
| 8 | 0.85 | 0.0119 | 0.0371 | 0.0744 | 0.0001 | 4.29 |
| 9 | 0.85 | 0.0143 | 0.0445 | 0.0893 | 0.0000 | 3.57 |
| 10 | 0.87 | 0.0109 | 0.0337 | 0.0676 | 0.0001 | 4.71 |
| 11 | 0.90 | 0.0129 | 0.0400 | 0.0803 | 0.0001 | 3.97 |
| 12 | 0.93 | 0.0166 | 0.0523 | 0.1050 | 0.0001 | 3.04 |
| 13 | 0.94 | 0.0141 | 0.0440 | 0.0883 | 0.0001 | 3.61 |
| 14 | 0.95 | 0.0148 | 0.0463 | 0.0929 | 0.0001 | 3.43 |
| 15 | 1.07 | 0.0229 | 0.0722 | 0.1452 | 0.0002 | 2.20 |
| 16 | 1.08 | 0.0225 | 0.0710 | 0.1427 | 0.0001 | 2.24 |
| 17 | 1.18 | 0.0191 | 0.0599 | 0.1203 | 0.0002 | 2.65 |
| 18 | 1.19 | 0.0213 | 0.0668 | 0.1342 | 0.0002 | 2.37 |
| 19 | 1.24 | 0.0176 | 0.0545 | 0.1093 | 0.0002 | 2.91 |
| 20 | 1.26 | 0.0162 | 0.0503 | 0.1010 | 0.0002 | 3.15 |
| 21 | 1.37 | 0.0271 | 0.0846 | 0.1697 | 0.0005 | 1.87 |
| 22 | 1.39 | 0.0245 | 0.0762 | 0.1529 | 0.0005 | 2.08 |
| 23 | 1.42 | 0.0223 | 0.0693 | 0.1391 | 0.0004 | 2.28 |
| 24 | 1.42 | 0.0261 | 0.0813 | 0.1632 | 0.0004 | 1.95 |
| 25 | 1.44 | 0.0240 | 0.0743 | 0.1490 | 0.0005 | 2.13 |
| 26 | 1.47 | 0.0318 | 0.0984 | 0.1974 | 0.0004 | 1.61 |
| 27 | 1.47 | 0.0269 | 0.0829 | 0.1663 | 0.0005 | 1.91 |
| 28 | 1.49 | 0.0254 | 0.0787 | 0.1580 | 0.0004 | 2.01 |
| 29 | 1.52 | 0.0286 | 0.0886 | 0.1777 | 0.0002 | 1.79 |
| 30 | 1.57 | 0.0295 | 0.0905 | 0.1814 | 0.0005 | 1.75 |
| 31 | 1.74 | 0.0591 | 0.1805 | 0.3617 | 0.0004 | 0.880 |
| 32 | 1.85 | 0.0747 | 0.2257 | 0.4517 | 0.0005 | 0.704 |
| 33 | 1.93 | 0.0721 | 0.2169 | 0.4339 | 0.0006 | 0.732 |
| 34 | 2.41 | 0.0384 | 0.1127 | 0.2249 | 0.0038 | 1.37 |
| 35 | 2.42 | 0.0332 | 0.0974 | 0.1945 | 0.0026 | 1.59 |
| 36 | 2.44 | 0.0303 | 0.0889 | 0.1775 | 0.0032 | 1.73 |
| 37 | 2.45 | 0.0444 | 0.1304 | 0.2603 | 0.0010 | 1.21 |
| 38 | 2.46 | 0.0349 | 0.1023 | 0.2043 | 0.0077 | 1.45 |
| 39 | 2.48 | 0.0457 | 0.1340 | 0.2675 | 0.0017 | 1.17 |
| 40 | 2.49 | 0.2763 | 0.8094 | 1.6151 | 0.0027 | 0.196 |
| 41 | 2.52 | 0.2024 | 0.5926 | 1.1824 | 0.0019 | 0.268 |
| 42 | 2.53 | 0.2672 | 0.7823 | 1.5609 | 0.0017 | 0.203 |
| 43 | 2.62 | 0.0311 | 0.0923 | 0.1845 | 0.0010 | 1.71 |
| 44 | 2.73 | 0.0516 | 0.1524 | 0.3043 | 0.0016 | 1.03 |
| 45 | 2.85 | 0.0400 | 0.1187 | 0.2372 | 0.0003 | 1.34 |
| 46 | 2.90 | 0.0364 | 0.1066 | 0.2126 | 0.0029 | 1.45 |
| 47 | 2.90 | 0.0633 | 0.1845 | 0.3679 | 0.0041 | 0.844 |
| 48 | 2.94 | 0.0851 | 0.2473 | 0.4931 | 0.0011 | 0.641 |
| 49 | 3.14 | 0.0292 | 0.0873 | 0.1753 | 0.0005 | 1.81 |
| 50 | 3.15 | 0.0239 | 0.0718 | 0.1444 | 0.0003 | 2.21 |
| 51 | 3.17 | 0.0220 | 0.0673 | 0.1356 | 0.0004 | 2.35 |
| 52 | 3.19 | 0.0229 | 0.0701 | 0.1412 | 0.0002 | 2.26 |
| 53 | 3.20 | 0.0219 | 0.0679 | 0.1370 | 0.0002 | 2.34 |
| 54 | 3.24 | 0.0244 | 0.0738 | 0.1484 | 0.0000 | 2.16 |
| 55 | 3.27 | 0.0085 | 0.0260 | 0.0523 | 0.0002 | 6.08 |
| 56 | 3.28 | 0.0063 | 0.0194 | 0.0391 | 0.0002 | 8.12 |
| 57 | 3.33 | 0.0073 | 0.0226 | 0.0454 | 0.0005 | 6.89 |
| 58 | 3.33 | 0.0066 | 0.0205 | 0.0413 | 0.0005 | 7.56 |
| 59 | 3.34 | 0.0063 | 0.0196 | 0.0395 | 0.0007 | 7.83 |
| 60 | 3.36 | 0.0070 | 0.0217 | 0.0436 | 0.0012 | 6.96 |
| 61 | 5.12 | 0.0082 | 0.0233 | 0.0464 | 0.0010 | 6.57 |
| 62 | 5.12 | 0.0117 | 0.0331 | 0.0660 | 0.0009 | 4.68 |
| 63 | 5.13 | 0.0083 | 0.0238 | 0.0475 | 0.0005 | 6.57 |
| 64 | 5.20 | 0.0034 | 0.0302 | 0.0798 | 0.0000 | 5.27 |
| 65 | 5.22 | 0.0035 | 0.0289 | 0.0757 | 0.0011 | 5.30 |
| 66 | 5.22 | 0.0033 | 0.0295 | 0.0782 | 0.0011 | 5.20 |
| 67 | 6.15 | 0.0046 | 0.0123 | 0.0242 | 0.0226 | 4.57 |
| 68 | 6.15 | 0.0046 | 0.0121 | 0.0238 | 0.0240 | 4.41 |
| 69 | 6.17 | 0.0056 | 0.0148 | 0.0293 | 0.0021 | 9.38 |
| 70 | 6.82 | 0.0008 | 0.0020 | 0.0040 | 0.0184 | 7.81 |
| 71 | 6.83 | 0.0009 | 0.0022 | 0.0044 | 0.0233 | 6.23 |
| 72 | 6.98 | 0.0003 | 0.0009 | 0.0018 | 0.0000 | 181 |
| 73 | 10.84 | 0.0075 | 0.0246 | 0.0497 | 0.0000 | 6.47 |
| 74 | 10.93 | 0.0033 | 0.0111 | 0.0225 | 0.0011 | 13.1 |
| 75 | 11.08 | 0.0055 | 0.0181 | 0.0367 | 0.0050 | 6.89 |
| 76 | 11.11 | 0.0035 | 0.0118 | 0.0240 | 0.0040 | 10.1 |
| 77 | 11.26 | 0.0060 | 0.0180 | 0.0360 | 0.0027 | 7.69 |
| 78 | 11.33 | 0.0029 | 0.0090 | 0.0180 | 0.0015 | 15.3 |
| 79 | 11.80 | 0.0027 | 0.0081 | 0.0162 | 0.0008 | 18.0 |
| 80 | 11.82 | 0.0027 | 0.0078 | 0.0157 | 0.0029 | 14.9 |
| 81 | 11.84 | 0.0049 | 0.0172 | 0.0356 | 0.0031 | 7.82 |
| 82 | 11.85 | 0.0322 | 0.2046 | 0.4532 | 0.0001 | 0.778 |
| 83 | 11.85 | 0.0311 | 0.1981 | 0.4388 | 0.0001 | 0.803 |
| 84 | 11.87 | 0.0324 | 0.2055 | 0.4550 | 0.0001 | 0.774 |
| 85 | 11.91 | 0.0562 | 0.3449 | 0.7599 | 0.0001 | 0.461 |
| 86 | 11.92 | 0.0596 | 0.3651 | 0.8044 | 0.0001 | 0.436 |
| 87 | 11.92 | 0.0410 | 0.2508 | 0.5526 | 0.0002 | 0.634 |
| 88 | 13.38 | 0.0577 | 0.3607 | 0.8117 | 0.0000 | 0.441 |
| 89 | 13.39 | 0.0610 | 0.3796 | 0.8537 | 0.0000 | 0.419 |
| 90 | 13.39 | 0.0601 | 0.3794 | 0.8544 | 0.0000 | 0.419 |
| 91 | 15.91 | 0.1535 | 0.3313 | 0.6316 | 0.0003 | 0.480 |
| 92 | 16.12 | 0.0145 | 0.0379 | 0.0747 | 0.0003 | 4.16 |
| 93 | 16.32 | 0.3025 | 0.5897 | 1.1015 | 0.0002 | 0.270 |
| 94 | 16.40 | 0.3036 | 0.5867 | 1.0940 | 0.0002 | 0.271 |
| 95 | 16.55 | 0.3712 | 0.7046 | 1.3095 | 0.0002 | 0.226 |
| 96 | 16.61 | 0.3714 | 0.6967 | 1.2917 | 0.0001 | 0.228 |
| 97 | 18.67 | 0.3648 | 0.6457 | 1.1769 | 0.0000 | 0.246 |
| 98 | 18.72 | 0.3185 | 0.5654 | 1.0309 | 0.0000 | 0.281 |
| 99 | 18.77 | 0.3333 | 0.5910 | 1.0773 | 0.0000 | 0.269 |

Over the whole mesh at 300 K, with the branches numbered by frequency and the means weighted by heat capacity:

| Branch | Mean THz | Heat capacity (kJ/(m³ K)) | Mean speed (km/s) | Mean width (THz) | Particle conductivity (mW/(m K)) |
| --- | --- | --- | --- | --- | --- |
| 1 | 0.58 | 14.4 | 0.848 | 0.0323 | 33.8 |
| 2 | 0.66 | 14.4 | 0.818 | 0.0350 | 28.7 |
| 3 | 0.75 | 14.4 | 0.683 | 0.0446 | 19.4 |
| 4 | 0.80 | 14.5 | 0.643 | 0.0494 | 17.6 |
| 5 | 0.85 | 14.5 | 0.524 | 0.0579 | 6.6 |
| 6 | 0.89 | 14.5 | 0.506 | 0.0598 | 5.9 |
| 7 | 0.93 | 14.5 | 0.431 | 0.0564 | 4.1 |
| 8 | 0.96 | 14.5 | 0.431 | 0.0554 | 3.8 |
| 9 | 1.00 | 14.5 | 0.465 | 0.0504 | 4.6 |
| 10 | 1.03 | 14.5 | 0.395 | 0.0533 | 3.8 |
| 11 | 1.07 | 14.5 | 0.409 | 0.0585 | 4.3 |
| 12 | 1.10 | 14.5 | 0.448 | 0.0587 | 6.5 |
| 13 | 1.13 | 14.4 | 0.531 | 0.0591 | 10.8 |
| 14 | 1.17 | 14.4 | 0.502 | 0.0604 | 10.8 |
| 15 | 1.20 | 14.4 | 0.527 | 0.0594 | 11.5 |
| 16 | 1.23 | 14.4 | 0.348 | 0.0640 | 4.1 |
| 17 | 1.26 | 14.4 | 0.271 | 0.0688 | 1.4 |
| 18 | 1.28 | 14.4 | 0.272 | 0.0708 | 1.6 |
| 19 | 1.32 | 14.4 | 0.203 | 0.0724 | 0.7 |
| 20 | 1.35 | 14.4 | 0.213 | 0.0772 | 0.8 |
| 21 | 1.38 | 14.4 | 0.189 | 0.0901 | 0.4 |
| 22 | 1.41 | 14.4 | 0.193 | 0.0943 | 0.4 |
| 23 | 1.44 | 14.4 | 0.126 | 0.0898 | 0.2 |
| 24 | 1.46 | 14.4 | 0.173 | 0.0926 | 0.3 |
| 25 | 1.50 | 14.4 | 0.247 | 0.1676 | 0.6 |
| 26 | 1.56 | 14.4 | 0.388 | 0.1652 | 1.7 |
| 27 | 1.60 | 14.4 | 0.651 | 0.1192 | 10.2 |
| 28 | 1.69 | 14.4 | 0.912 | 0.1016 | 22.3 |
| 29 | 1.74 | 14.4 | 0.920 | 0.0991 | 15.5 |
| 30 | 1.80 | 14.4 | 0.896 | 0.1008 | 14.9 |
| 31 | 1.94 | 14.4 | 0.632 | 0.1463 | 3.4 |
| 32 | 1.99 | 14.4 | 0.492 | 0.1850 | 2.9 |
| 33 | 2.04 | 14.4 | 0.579 | 0.1636 | 6.3 |
| 34 | 2.33 | 14.3 | 0.389 | 0.1823 | 2.6 |
| 35 | 2.34 | 14.3 | 0.254 | 0.1791 | 0.8 |
| 36 | 2.36 | 14.3 | 0.224 | 0.1518 | 0.8 |
| 37 | 2.37 | 14.3 | 0.254 | 0.2065 | 0.7 |
| 38 | 2.38 | 14.3 | 0.268 | 0.1563 | 0.9 |
| 39 | 2.40 | 14.3 | 0.285 | 0.2144 | 1.3 |
| 40 | 2.41 | 14.3 | 0.250 | 0.2661 | 1.1 |
| 41 | 2.43 | 14.3 | 0.391 | 0.2667 | 1.5 |
| 42 | 2.46 | 14.3 | 0.372 | 0.3095 | 1.2 |
| 43 | 2.53 | 14.3 | 0.368 | 0.1143 | 1.4 |
| 44 | 2.59 | 14.3 | 0.388 | 0.1188 | 2.5 |
| 45 | 2.63 | 14.3 | 0.374 | 0.1120 | 3.6 |
| 46 | 2.66 | 14.3 | 0.372 | 0.1059 | 3.9 |
| 47 | 2.67 | 14.3 | 0.494 | 0.1211 | 4.9 |
| 48 | 2.68 | 14.3 | 0.491 | 0.1257 | 5.0 |
| 49 | 2.78 | 14.3 | 0.675 | 0.0957 | 7.5 |
| 50 | 2.81 | 14.2 | 0.601 | 0.1018 | 4.6 |
| 51 | 2.84 | 14.2 | 0.604 | 0.1047 | 5.2 |
| 52 | 2.94 | 14.2 | 0.913 | 0.0806 | 48.8 |
| 53 | 2.96 | 14.2 | 0.925 | 0.0841 | 42.3 |
| 54 | 2.97 | 14.2 | 0.897 | 0.0952 | 32.9 |
| 55 | 3.59 | 14.1 | 1.213 | 0.0265 | 56.0 |
| 56 | 3.61 | 14.1 | 1.200 | 0.0294 | 51.0 |
| 57 | 3.63 | 14.1 | 1.183 | 0.0328 | 45.1 |
| 58 | 3.73 | 14.1 | 0.627 | 0.0302 | 12.2 |
| 59 | 3.74 | 14.1 | 0.622 | 0.0308 | 12.9 |
| 60 | 3.75 | 14.1 | 0.621 | 0.0331 | 11.3 |
| 61 | 4.40 | 13.9 | 1.416 | 0.0785 | 27.1 |
| 62 | 4.42 | 13.9 | 1.403 | 0.0715 | 26.0 |
| 63 | 4.43 | 13.9 | 1.396 | 0.0743 | 24.1 |
| 64 | 5.63 | 13.5 | 0.720 | 0.0190 | 39.6 |
| 65 | 5.64 | 13.5 | 0.720 | 0.0191 | 40.1 |
| 66 | 5.64 | 13.5 | 0.718 | 0.0199 | 41.8 |
| 67 | 6.09 | 13.4 | 0.211 | 0.0311 | 2.0 |
| 68 | 6.09 | 13.4 | 0.217 | 0.0454 | 1.7 |
| 69 | 6.10 | 13.4 | 0.220 | 0.0355 | 1.6 |
| 70 | 6.79 | 13.1 | 0.068 | 0.0435 | 0.1 |
| 71 | 6.80 | 13.1 | 0.105 | 0.0369 | 0.4 |
| 72 | 6.82 | 13.1 | 0.176 | 0.0599 | 6.0 |
| 73 | 10.89 | 11.3 | 0.148 | 0.0213 | 0.9 |
| 74 | 10.95 | 11.3 | 0.136 | 0.0202 | 0.9 |
| 75 | 11.05 | 11.2 | 0.201 | 0.0150 | 2.2 |
| 76 | 11.12 | 11.2 | 0.268 | 0.0154 | 4.3 |
| 77 | 11.20 | 11.2 | 0.266 | 0.0169 | 3.9 |
| 78 | 11.27 | 11.1 | 0.245 | 0.0151 | 2.9 |
| 79 | 11.95 | 10.8 | 0.290 | 0.0174 | 3.2 |
| 80 | 11.96 | 10.8 | 0.279 | 0.0236 | 2.2 |
| 81 | 11.98 | 10.8 | 0.276 | 0.0393 | 1.6 |
| 82 | 12.05 | 10.7 | 0.461 | 0.1756 | 0.9 |
| 83 | 12.06 | 10.7 | 0.463 | 0.1683 | 1.0 |
| 84 | 12.08 | 10.7 | 0.467 | 0.1565 | 1.1 |
| 85 | 12.10 | 10.7 | 0.440 | 0.2192 | 0.7 |
| 86 | 12.12 | 10.7 | 0.444 | 0.1906 | 0.9 |
| 87 | 12.12 | 10.7 | 0.436 | 0.1868 | 0.8 |
| 88 | 14.63 | 9.3 | 2.670 | 0.2052 | 29.1 |
| 89 | 14.74 | 9.3 | 2.604 | 0.2294 | 30.3 |
| 90 | 14.96 | 9.2 | 2.667 | 0.2321 | 40.0 |
| 91 | 15.93 | 8.7 | 0.556 | 0.3007 | 0.9 |
| 92 | 16.05 | 8.6 | 0.288 | 0.4063 | 0.2 |
| 93 | 16.15 | 8.5 | 0.432 | 0.4260 | 0.3 |
| 94 | 16.33 | 8.4 | 1.345 | 0.4464 | 13.7 |
| 95 | 16.49 | 8.4 | 1.275 | 0.3616 | 13.4 |
| 96 | 16.60 | 8.3 | 1.401 | 0.3527 | 15.3 |
| 97 | 18.02 | 7.6 | 2.059 | 0.1747 | 19.0 |
| 98 | 18.11 | 7.5 | 1.901 | 0.1614 | 17.7 |
| 99 | 18.23 | 7.5 | 1.670 | 0.1637 | 13.8 |

The heat capacity comes to 1.29 MJ/(m³ K), and the last column to 1.05 W/(m K). The mean mode moves at 0.59 km/s and has a width of 0.11 THz, against a mean spacing between branches of 18.77/99 = 0.19 THz. Weighted by the particle conductivity, the median speed is 1.85 km/s, the median lifetime 4.3 ps and the median mean free path 6.8 nm.

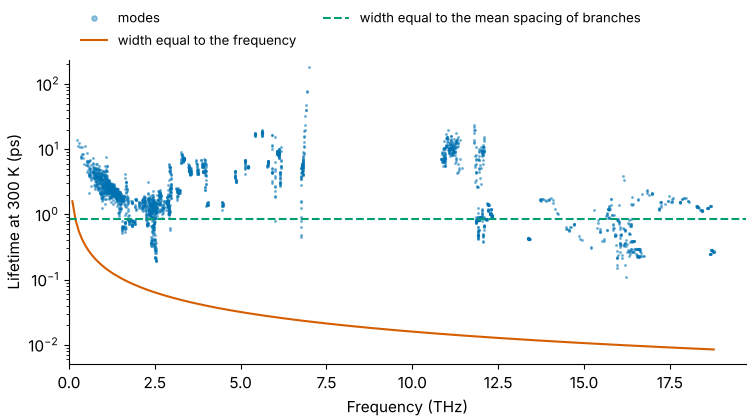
The lifetimes at 300 K of 2,500 modes of S58, picked at random from the mesh's distinct wave vectors. Modes below the dashed line overlap their neighbours, as do some above it where branches crowd. Below the solid line a mode would hardly oscillate, and none of those drawn lies there.

#### The conductivity

Conductivities are in W/(m K). x, y and z are the Cartesian axes in which the conventional cell's unit vectors are a = (1.000, 0.000, −0.003), b = (0.000, 1.000, 0.000), c = (−0.111, 0.000, 0.994).

| T (K) | xx | yy | zz | yz | xz | xy | Mean as particles | Mean between branches | Mean in total | Width ÷ frequency, capped at 100%, mean by heat capacity |
| --- | --- | --- | --- | --- | --- | --- | --- | --- | --- | --- |
| 50 | 0.924 | 6.572 | 0.911 | 0.000 | −0.003 | 0.000 | 2.641 | 0.162 | 2.802 | 0.9% |
| 100 | 0.528 | 5.909 | 0.494 | 0.000 | −0.010 | 0.000 | 2.114 | 0.196 | 2.310 | 1.6% |
| 150 | 0.419 | 4.861 | 0.367 | 0.000 | −0.011 | 0.000 | 1.687 | 0.196 | 1.883 | 2.3% |
| 200 | 0.364 | 4.122 | 0.303 | 0.000 | −0.011 | 0.000 | 1.405 | 0.192 | 1.597 | 2.9% |
| 300 | 0.300 | 3.174 | 0.237 | 0.000 | −0.009 | 0.000 | 1.054 | 0.183 | 1.237 | 4.1% |
| 400 | 0.262 | 2.580 | 0.202 | 0.000 | −0.008 | 0.000 | 0.838 | 0.177 | 1.014 | 5.3% |
| 500 | 0.235 | 2.175 | 0.181 | 0.000 | −0.007 | 0.000 | 0.692 | 0.172 | 0.864 | 6.5% |
| 600 | 0.216 | 1.885 | 0.167 | 0.000 | −0.006 | 0.000 | 0.588 | 0.168 | 0.756 | 7.8% |
| 750 | 0.197 | 1.577 | 0.154 | 0.000 | −0.006 | 0.000 | 0.479 | 0.163 | 0.643 | 9.6% |
| 900 | 0.184 | 1.363 | 0.146 | 0.000 | −0.005 | 0.000 | 0.404 | 0.160 | 0.564 | 11.5% |

At 300 K the principal values are 0.236, 0.302 and 3.17, and the terms between branches give 15% of the mean. From 300 to 600 K the mean goes as T to the power −0.71, where particles with a classical heat capacity would give −1. The value at 50 K hangs on few modes, and is the least sure.

With the heat capacity C, the mean conductivity gives the diffusivity κ/C, which sets how fast a change of temperature spreads, and the effusivity √(κC), which sets how much heat a surface takes up.

| T (K) | κ (W/(m K)) | C (MJ/(m³ K)) | Diffusivity (mm²/s) | Effusivity (W √s/(m² K)) |
| --- | --- | --- | --- | --- |
| 100 | 2.31 | 0.923 | 2.50 | 1460 |
| 300 | 1.24 | 1.29 | 0.961 | 1260 |
| 600 | 0.756 | 1.39 | 0.544 | 1030 |

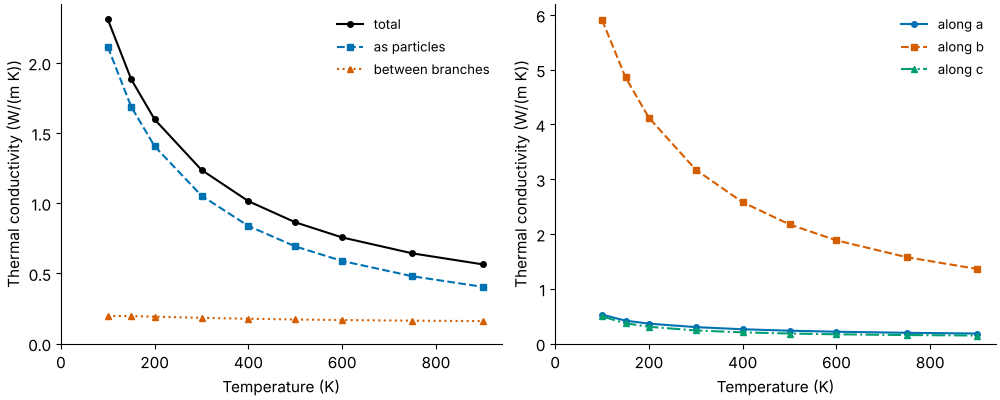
The lattice's thermal conductivity of S58, from the first run (on a mesh, with Lorentzian lines), as the mean over directions with its two parts (left), and in total along the conventional cell's axes (right).

#### Which phonons carry it

| Frequency (THz) | Particle conductivity at 300 K (mW/(m K)) |
| --- | --- |
| 0.00 to 0.94 | 120.1 |
| 0.94 to 1.88 | 123.3 |
| 1.88 to 2.82 | 52.6 |
| 2.82 to 3.76 | 307.8 |
| 3.76 to 4.70 | 61.1 |
| 4.70 to 5.64 | 137.6 |
| 5.64 to 6.57 | 23.2 |
| 6.57 to 7.51 | 6.6 |
| 7.51 to 8.45 | 0.0 |
| 8.45 to 9.39 | 0.0 |
| 9.39 to 10.33 | 0.0 |
| 10.33 to 11.27 | 11.9 |
| 11.27 to 12.21 | 14.4 |
| 12.21 to 13.15 | 1.2 |
| 13.15 to 14.09 | 40.9 |
| 14.09 to 15.03 | 40.0 |
| 15.03 to 15.97 | 19.1 |
| 15.97 to 16.91 | 32.9 |
| 16.91 to 17.85 | 39.9 |
| 17.85 to 18.79 | 21.0 |

| Mean free path up to (nm) | Share of the particle conductivity |
| --- | --- |
| 0.48 | 0.8% |
| 0.96 | 2.5% |
| 1.9 | 7.5% |
| 3.9 | 25.7% |
| 7.7 | 56.3% |
| 15 | 84.0% |
| 31 | 99.5% |

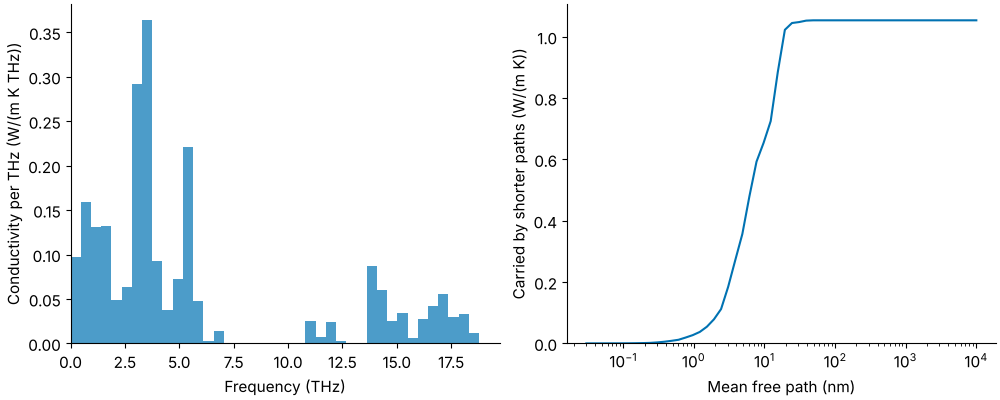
Which phonons of S58 carry the particle part of the conductivity at 300 K, by frequency (left) and accumulated over mean free path (right). Half of it comes from under 3.5 THz, and half from paths shorter than 6.8 nm.

Walls a distance L apart add a rate of about v/L to each mode. This is the mean conductivity with them, taking the terms between branches as unchanged, beside that of an isotopically pure crystal.

| T (K) | Large crystal | L = 10 nm | L = 30 nm | L = 100 nm | L = 1,000 nm | No isotopes |
| --- | --- | --- | --- | --- | --- | --- |
| 100 | 2.31 | 0.925 | 1.42 | 1.90 | 2.26 | 2.63 |
| 300 | 1.24 | 0.802 | 1.02 | 1.16 | 1.23 | 1.33 |
| 600 | 0.756 | 0.596 | 0.686 | 0.732 | 0.754 | 0.789 |

#### Convergence

At 300 K, as means over directions in W/(m K):

| Run | Wave vectors | Range of the constants (Å) | As particles | Between branches | Total |
| --- | --- | --- | --- | --- | --- |
| Main | 144 | 6.61 | 1.054 | 0.183 | 1.237 |
| Coarser mesh | 64 | 6.61 | 0.984 | 0.239 | 1.223 |
| Coarser mesh and shorter range | 64 | 5.42 | 0.957 | 0.237 | 1.194 |

The runs' differences give an error bar on the mean at 300 K. Where the finer mesh gives more, what a mesh misses is taken to go as its spacing.

| Source | Arithmetic | Change (W/(m K)) |
| --- | --- | --- |
| Mesh, carried on to an endless one | (1.237 − 1.223)/(∛(144/64) − 1) | 0.045 |
| Range of the constants | 1.194 − 1.223 | −0.029 |

The root of the sum of their squares is 0.054 W/(m K).

A finite mesh misses the longest sound waves, and relaxation times treat collisions that keep the crystal momentum as if they resisted the flow. Both tend to make the value too low, and leaving out four-phonon scattering and defects makes it too high.

### The polymorph's values

At 300 K the mean is 1.24 ± 0.05 W/(m K). That bar is the mean's alone, and covers the mesh and the range of the third-order constants, but those constants weren't tested against DFT for S58. It doesn't cover the harmonic supercell's size, four-phonon scattering, the shift of frequencies with temperature or defects, which may matter more.

At 300 K S58 conducts 0.300, 3.17 and 0.240 W/(m K) along its conventional axes a, b and c. Half of its particle part comes from mean free paths under 6.8 nm, and grains of 30 nm would bring the mean down to 1.02 W/(m K).

The formula for the coherence counts beating within one layer, chain or molecular unit as flow, even where no force joins that unit to the next. So it can overstate the conductivity across weak bonds, and with it the mean, which the bar doesn't cover. The potential has no spins, so magnetic order, its heat capacity and its coupling to the lattice are left out. In S58 49% of the rms force at 600 K isn't harmonic, so its values at that temperature and above are rough. No separate long-range electric term is added to the phonons, so the splitting of longitudinal from transverse optical modes is missing at Γ and rough near it. The values are for a perfect crystal, and assume that the phase survives at each temperature.

These are the first run's values, on a mesh. Those of the later run, with no mesh, replace them.

Further known sources of error: the mesh of k-points or wave vectors.

## Inelastic neutron scattering of polymorph S58

The phonons here are calculated in the learned interatomic potential that was used for the structure search.

A neutron that creates a phonon loses that phonon's energy, so the scattering at each momentum transfer Q maps the spectrum. For one mode of angular frequency ω and eigenvector e, the strength is |Σ b·exp(−Q·U·Q/2)·(Q·e)/√m|²·(n + 1)·ħ/(2ω). Σ runs over the primitive cell's N atoms, b is the natural element's coherent scattering length in pymatgen's table, U the atom's mean square displacement, m its mass and n the mode's occupation. The dynamical matrix is taken at Q with the atoms' positions in its phases, so e already holds the phase factor through which the atoms interfere. S(Q, E) is the sum of the strengths in an energy bin, averaged over the directions of Q, and divided by N and by the bin's width. Modes under 0.1 THz are left out.

### Polymorph S58

The phonons are the learned potential's, from a supercell of 1584 atoms. In each of 40 shells of Q, 0.25 1/Å thick, 100 vectors were drawn at random. The table gives S(Q, E) in thousandths of fm² per meV and atom, averaged over ranges of Q in 1/Å. Empty rows are skipped. Below the optical modes the scattering comes from few of the vectors, and is the least sure. Warming fills the low modes, but its thermal factor also weakens every one-phonon line, so the warm spectrum can lie under the cold one at high energies.

| Energy (meV) | 20 K, Q 0 to 2 | 20 K, Q 2 to 4 | 20 K, Q 4 to 6 | 20 K, Q 6 to 8 | 20 K, Q 8 to 10 | 300 K, Q 2 to 10 |
| --- | --- | --- | --- | --- | --- | --- |
| 0.0 to 2.0 | 7.9 | 65.4 | 144.0 | 251.8 | 230.8 | 566.0 |
| 2.0 to 4.0 | 21.4 | 151.3 | 372.0 | 706.2 | 909.4 | 932.4 |
| 4.0 to 6.1 | 26.8 | 200.3 | 463.7 | 821.7 | 1199.3 | 801.5 |
| 6.1 to 8.1 | 8.9 | 64.4 | 159.6 | 276.1 | 389.0 | 200.0 |
| 8.1 to 10.1 | 5.8 | 59.8 | 127.5 | 237.2 | 361.6 | 171.3 |
| 10.1 to 12.1 | 8.8 | 73.9 | 163.2 | 307.2 | 451.7 | 168.6 |
| 12.1 to 14.1 | 1.1 | 17.0 | 34.4 | 80.7 | 110.5 | 45.0 |
| 14.1 to 16.1 | 0.9 | 22.0 | 43.2 | 88.2 | 121.4 | 47.8 |
| 16.1 to 18.2 | 0.6 | 11.9 | 24.4 | 44.8 | 73.8 | 24.9 |
| 18.2 to 20.2 | 0.3 | 3.3 | 6.0 | 12.8 | 19.7 | 6.4 |
| 20.2 to 22.2 | 0.4 | 3.1 | 6.6 | 13.6 | 17.6 | 6.0 |
| 22.2 to 24.2 | 0.6 | 4.9 | 13.5 | 21.4 | 29.6 | 9.5 |
| 24.2 to 26.2 | 1.3 | 8.0 | 21.1 | 38.1 | 53.9 | 14.9 |
| 26.2 to 28.3 | 0.8 | 4.4 | 12.6 | 21.3 | 32.0 | 5.9 |
| 28.3 to 30.3 | 0.2 | 0.9 | 2.7 | 4.8 | 6.4 | 1.3 |
| 44.4 to 46.4 | 0.3 | 2.2 | 5.1 | 9.4 | 13.0 | 2.2 |
| 46.4 to 48.4 | 0.0 | 0.5 | 1.1 | 2.1 | 3.0 | 0.5 |
| 48.4 to 50.5 | 7.3 | 49.5 | 122.5 | 211.6 | 266.0 | 64.9 |
| 50.5 to 52.5 | 3.8 | 20.8 | 57.9 | 85.4 | 127.2 | 29.0 |
| 54.5 to 56.5 | 0.0 | 3.6 | 12.2 | 20.2 | 26.4 | 7.3 |
| 56.5 to 58.5 | 0.0 | 3.9 | 11.7 | 18.7 | 24.2 | 6.7 |
| 58.5 to 60.5 | 0.1 | 3.3 | 9.2 | 14.1 | 20.2 | 5.4 |
| 60.5 to 62.6 | 0.1 | 3.8 | 12.2 | 12.1 | 20.3 | 5.7 |
| 62.6 to 64.6 | 0.3 | 3.9 | 10.3 | 17.6 | 24.4 | 6.1 |
| 64.6 to 66.6 | 4.4 | 28.8 | 72.0 | 116.5 | 165.4 | 36.4 |
| 66.6 to 68.6 | 4.2 | 25.1 | 61.0 | 110.4 | 149.1 | 32.8 |
| 68.6 to 70.6 | 1.1 | 5.7 | 17.1 | 30.4 | 40.4 | 9.7 |
| 70.6 to 72.7 | 0.9 | 5.0 | 10.8 | 17.6 | 25.6 | 6.7 |
| 72.7 to 74.7 | 1.2 | 5.0 | 11.5 | 18.7 | 30.8 | 7.2 |
| 74.7 to 76.7 | 1.9 | 7.4 | 17.0 | 30.2 | 38.6 | 10.5 |
| 76.7 to 78.7 | 2.3 | 5.7 | 17.7 | 26.9 | 35.0 | 9.5 |

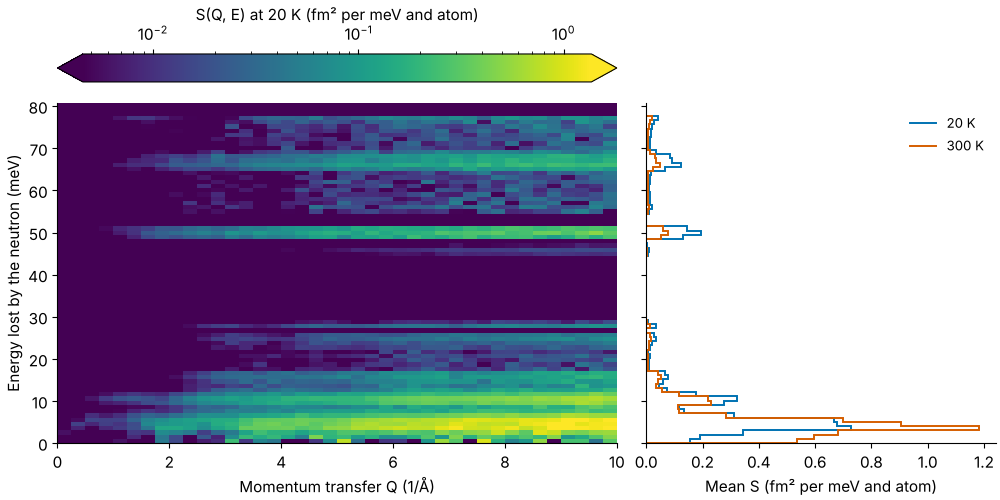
The coherent one-phonon scattering by a powder of S58 at 20 K (left, on a logarithmic scale), and its mean over Q from 2 to 10 1/Å at two temperatures (right). The speckle comes from sampling 100 vectors in each shell of Q.

These are the peaks of the mean spectrum at 20 K. A peak is a bin, 1.01 meV wide, that stands over three combined standard errors above the dip between it and any higher one. The search starts after the first bin that lies wholly above 0.1 THz, and at most the ten highest are listed.

| Energy (meV) | THz | S (fm² per meV and atom) | Standard error of S over ten batches of directions |
| --- | --- | --- | --- |
| 3.5 | 0.85 | 0.7267 | ±0.0194 |
| 10.6 | 2.56 | 0.3212 | ±0.0064 |
| 15.6 | 3.78 | 0.0771 | ±0.0038 |
| 24.7 | 5.98 | 0.0340 | ±0.0008 |
| 27.7 | 6.71 | 0.0351 | ±0.0005 |
| 45.9 | 11.10 | 0.0091 | ±0.0001 |
| 49.9 | 12.08 | 0.1954 | ±0.0071 |
| 56.0 | 13.54 | 0.0202 | ±0.0015 |
| 66.1 | 15.98 | 0.1243 | ±0.0020 |
| 77.2 | 18.67 | 0.0426 | ±0.0026 |

### Limits

As a test, six supercells were drawn from the harmonic phonons' own distribution of displacements, with zero-point motion. This is the rms force that the harmonic constants miss in them, as a share of the whole, at the first of 100, 300 and 600 K where it passes 40%. The test's supercell is smaller than the phonons', and has harmonic constants of its own. A large share need not shift an element's mean frequency much.

| T (K) | All atoms of S58 | Be | V | Br |
| --- | --- | --- | --- | --- |
| 600 | 49% | 37% | 47% | 53% |

The bars cover the sampling alone. Incoherent scattering, absorption, scattering by several phonons and the modes' widths are left out, as is which Q and E an instrument can reach. In S58 49% of the rms force at 600 K isn't harmonic, so its values at that temperature and above are rough. No separate long-range electric term is added to the phonons, so the splitting of longitudinal from transverse optical modes is missing at Γ and rough near it. The potential has no spins, and magnetic scattering is left out.

## Powder patterns and thermal motion of polymorph S58

DFT here is VASP in r²SCAN+rVV10.

The phonons here are calculated in the learned interatomic potential that was used for the structure search.

A powder pattern is how a laboratory would recognise the phase. The lines' places follow from the cell by Bragg's law, λ = 2d sin θ, and their strengths from the structure factor F = Σ f·exp(−2π² g·U·g)·exp(2πi g·r), summed over the atoms. Here g is the reciprocal vector of length 1/d, r an atom's place, U its tensor of mean square displacements, and f its scattering strength. For X-rays f starts at the atomic number and falls with sin θ/λ, and for neutrons it's a fixed length, which doesn't grow with the atomic number. Both come from standard tables for neutral, natural atoms. The wavelength is set to λ = 1.5406 Å (copper Kα₁) throughout.

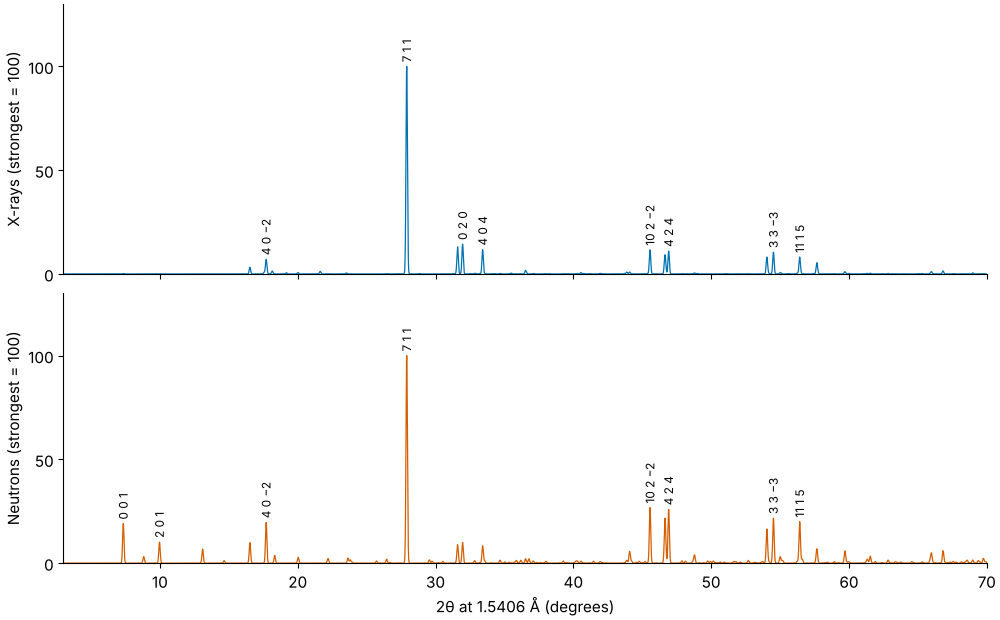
The calculated powder pattern of S58, for X-rays (top) and neutrons (bottom). Lines are given a full width of 0.12°, and some strong peaks are labelled, in the conventional cell of S58, by the reflection that adds the most at their top.

### Polymorph S58

DFT's static cell, in C2, has a = 29.385, b = 5.550 and c = 11.943 Å, with α = 90.0°, β = 96.2° and γ = 90.0°. The thermal strain comes from the learned potential's phonons in twelve strained cells. To first order it is the elastic compliance times Σ E·γ/V, where E is a mode's energy with its zero-point part, γ its Grüneisen tensor and V the volume. At 300 K that gives 2.93%, 0.83% and 1.51% along a, b and c. The cell then has a = 30.245, b = 5.595 and c = 12.123 Å, with α = 90.0°, β = 97.1° and γ = 90.0°, which is 5.1% larger in volume. The fractional coordinates are left as DFT's.

#### Thermal motion

An atom of mass m has U = Σ E·e·e*/(m·ω²), averaged over the mesh's wave vectors and summed over the branches, where E is a mode's energy with its zero-point part and e the atom's part of its eigenvector. These come from the learned potential's harmonic phonons, on a mesh of 14×6×6. A finite mesh misses a little of the longest waves' motion. At 300 K the distinct sites have the following, in Å², with B = 8π²U for the mean.

| Element and Wyckoff letter | x | y | z | Least U | Middle | Greatest | Mean U | B |
| --- | --- | --- | --- | --- | --- | --- | --- | --- |
| Be c | 0.1673 | 0.7461 | 0.3350 | 0.0175 | 0.0302 | 0.0324 | 0.0267 | 2.11 |
| Be c | 0.1673 | 0.2465 | 0.3346 | 0.0176 | 0.0299 | 0.0328 | 0.0268 | 2.11 |
| Be b | 0.0000 | 0.7735 | 0.5000 | 0.0175 | 0.0293 | 0.0326 | 0.0264 | 2.09 |
| Be b | 0.0000 | 0.2732 | 0.5000 | 0.0175 | 0.0292 | 0.0326 | 0.0264 | 2.09 |
| V c | 0.1663 | 0.7581 | 0.8327 | 0.0229 | 0.0273 | 0.0308 | 0.0270 | 2.13 |
| V a | 0.0000 | 0.2587 | 0.0000 | 0.0229 | 0.0279 | 0.0301 | 0.0270 | 2.13 |
| Br c | 0.1474 | 0.9978 | 0.9760 | 0.0281 | 0.0453 | 0.0560 | 0.0432 | 3.41 |
| Br c | 0.1847 | 0.0010 | 0.6900 | 0.0273 | 0.0454 | 0.0580 | 0.0436 | 3.44 |
| Br c | 0.1120 | 0.9962 | 0.2760 | 0.0223 | 0.0252 | 0.0428 | 0.0301 | 2.38 |
| Br c | 0.1850 | 0.4968 | 0.2041 | 0.0221 | 0.0249 | 0.0439 | 0.0303 | 2.39 |
| Br c | 0.2226 | 0.9962 | 0.3935 | 0.0223 | 0.0252 | 0.0440 | 0.0305 | 2.41 |
| Br c | 0.1496 | 0.4959 | 0.4656 | 0.0220 | 0.0249 | 0.0444 | 0.0304 | 2.40 |
| Br c | 0.0610 | 0.4916 | 0.0665 | 0.0278 | 0.0452 | 0.0582 | 0.0437 | 3.45 |
| Br c | 0.2738 | 0.0149 | 0.1036 | 0.0277 | 0.0451 | 0.0584 | 0.0437 | 3.45 |
| Br c | 0.3942 | 0.0180 | 0.2304 | 0.0274 | 0.0448 | 0.0585 | 0.0436 | 3.44 |
| Br c | 0.4817 | 0.5255 | 0.1461 | 0.0275 | 0.0449 | 0.0580 | 0.0435 | 3.43 |
| Br c | 0.4446 | 0.5233 | 0.4427 | 0.0220 | 0.0247 | 0.0425 | 0.0298 | 2.35 |
| Br c | 0.0175 | 0.5234 | 0.3690 | 0.0220 | 0.0248 | 0.0428 | 0.0299 | 2.36 |

| T (K) | Mean U of Be | Mean U of V | Mean U of Br |
| --- | --- | --- | --- |
| 0 | 0.0055 | 0.0027 | 0.0034 |
| 100 | 0.0112 | 0.0095 | 0.0127 |
| 200 | 0.0187 | 0.0182 | 0.0247 |
| 300 | 0.0266 | 0.0270 | 0.0368 |
| 400 | 0.0347 | 0.0358 | 0.0490 |
| 600 | 0.0512 | 0.0536 | 0.0734 |
| 900 | 0.0763 | 0.0803 | 0.1101 |

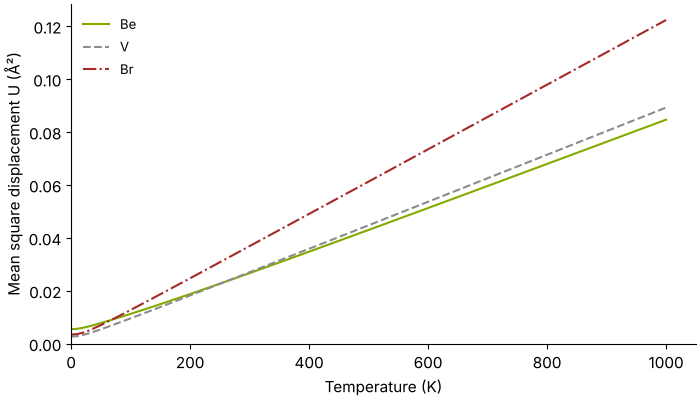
The harmonic mean square displacement along one direction in S58, averaged over directions and over each element's atoms. What remains at 0 K is zero-point motion.

#### The strongest X-ray line, worked through

For 3 1 −3, d = 3.1953 Å, so 2θ = 27.90° and sin θ/λ = 0.1565 per Å. Each element's sum is over its atoms in the calculated cell of 33, and holds their phases and thermal factors.

| Element | f (electrons) | Sum, real part | Imaginary part |
| --- | --- | --- | --- |
| Be | 2.40 | 0.003 | 0.000 |
| V | 18.44 | 0.044 | −0.948 |
| Br | 29.78 | −21.885 | −0.920 |

Adding f times each sum gives |F| = 652.5 electrons. The line's strength is |F|² times the number of equivalent reflections, 4, times the Lorentz and polarisation factor (1 + cos²2θ)/(sin²θ·cos θ) = 31.6. Neutrons have the same form without the factor 1 + cos²2θ.

#### Lines

From 2θ = 3.1° to 70°, 108 distinct reflections reach 1% of the strongest for X-rays or for neutrons. Reflections that overlap are listed apart.

| h k l | d (Å) | 2θ (°) | Equivalents | X-ray F (electrons) | X-ray strength (strongest = 100) | Neutron F (fm) | Neutron strength (strongest = 100) |
| --- | --- | --- | --- | --- | --- | --- | --- |
| 0 0 1 | 12.0297 | 7.34 | 2 | 15.6 | 0.4 | 34.7 | 37.6 |
| 2 0 −1 | 10.0110 | 8.83 | 2 | 8.9 | 0.1 | 17.0 | 6.2 |
| 2 0 1 | 8.8652 | 9.97 | 2 | 14.0 | 0.2 | 34.4 | 20.0 |
| 4 0 −1 | 6.7531 | 13.10 | 2 | 2.3 | 0.0 | 37.0 | 13.5 |
| 4 0 1 | 6.0390 | 14.66 | 2 | 6.5 | 0.0 | 17.3 | 2.4 |
| 2 0 2 | 5.3584 | 16.53 | 2 | 134.4 | 6.3 | 56.0 | 19.5 |
| 1 1 −1 | 5.0461 | 17.56 | 4 | 49.4 | 1.5 | 1.2 | 0.0 |
| 4 0 −2 | 5.0055 | 17.70 | 2 | 151.6 | 7.0 | 59.9 | 19.5 |
| 6 0 0 | 5.0020 | 17.72 | 2 | 151.8 | 7.0 | 59.9 | 19.5 |
| 3 1 0 | 4.8835 | 18.15 | 4 | 70.4 | 2.9 | 1.3 | 0.0 |
| 6 0 −1 | 4.8360 | 18.33 | 2 | 5.8 | 0.0 | 37.9 | 7.3 |
| 3 1 −1 | 4.6234 | 19.18 | 4 | 46.9 | 1.1 | 0.8 | 0.0 |
| 3 1 1 | 4.4324 | 20.02 | 4 | 53.3 | 1.3 | 2.4 | 0.0 |
| 6 0 1 | 4.4282 | 20.04 | 2 | 8.0 | 0.0 | 35.8 | 5.5 |
| 1 1 −2 | 4.1059 | 21.63 | 4 | 79.0 | 2.5 | 3.9 | 0.1 |
| 2 0 −3 | 3.9996 | 22.21 | 2 | 13.4 | 0.0 | 33.3 | 3.9 |
| 2 0 3 | 3.7595 | 23.65 | 2 | 9.2 | 0.0 | 39.3 | 4.8 |
| 4 0 −3 | 3.7341 | 23.81 | 2 | 22.7 | 0.1 | 31.7 | 3.1 |
| 8 0 1 | 3.4615 | 25.72 | 2 | 32.2 | 0.1 | 28.2 | 2.1 |
| 4 0 3 | 3.3673 | 26.45 | 2 | 15.1 | 0.0 | 38.8 | 3.8 |
| 3 1 −3 | 3.1953 | 27.90 | 4 | 652.5 | 100.0 | 148.8 | 100.0 |
| 7 1 1 | 3.1935 | 27.92 | 4 | 652.3 | 99.8 | 148.8 | 99.9 |
| 2 0 −4 | 3.0218 | 29.54 | 2 | 2.2 | 0.0 | 28.3 | 1.6 |
| 8 0 2 | 3.0195 | 29.56 | 2 | 1.3 | 0.0 | 28.1 | 1.6 |
| 10 0 −1 | 3.0006 | 29.75 | 2 | 26.9 | 0.1 | 29.9 | 1.8 |
| 8 0 −3 | 2.9264 | 30.52 | 2 | 28.5 | 0.1 | 28.8 | 1.6 |
| 10 0 −2 | 2.8292 | 31.60 | 2 | 534.5 | 25.7 | 98.5 | 17.3 |
| 0 2 0 | 2.7977 | 31.96 | 2 | 568.0 | 28.3 | 106.1 | 19.7 |
| 0 2 1 | 2.7250 | 32.84 | 4 | 42.2 | 0.3 | 26.2 | 2.3 |
| 4 0 4 | 2.6792 | 33.42 | 2 | 537.5 | 23.0 | 101.3 | 16.5 |
| 2 2 1 | 2.6680 | 33.56 | 4 | 42.1 | 0.3 | 25.4 | 2.1 |
| 4 2 −1 | 2.5847 | 34.68 | 4 | 46.5 | 0.3 | 24.4 | 1.8 |
| 8 0 3 | 2.5844 | 34.68 | 2 | 42.3 | 0.1 | 25.9 | 1.0 |
| 10 0 −3 | 2.5598 | 35.03 | 2 | 29.1 | 0.1 | 27.5 | 1.1 |
| 8 0 −4 | 2.5028 | 35.85 | 2 | 12.8 | 0.0 | 30.3 | 1.3 |
| 12 0 0 | 2.5010 | 35.88 | 2 | 15.6 | 0.0 | 30.9 | 1.3 |
| 2 2 2 | 2.4800 | 36.19 | 4 | 14.6 | 0.0 | 31.4 | 2.7 |
| 9 1 −3 | 2.4579 | 36.53 | 4 | 113.0 | 1.7 | 27.6 | 2.1 |
| 11 1 −1 | 2.4571 | 36.54 | 4 | 113.2 | 1.7 | 27.6 | 2.1 |
| 4 2 −2 | 2.4422 | 36.77 | 4 | 1.0 | 0.0 | 27.6 | 2.1 |
| 6 2 0 | 2.4417 | 36.78 | 4 | 1.6 | 0.0 | 27.6 | 2.1 |
| 6 2 −1 | 2.4217 | 37.09 | 4 | 49.4 | 0.3 | 22.7 | 1.4 |
| 6 2 1 | 2.3652 | 38.01 | 4 | 38.6 | 0.2 | 26.3 | 1.8 |
| 2 2 −3 | 2.2925 | 39.27 | 4 | 34.8 | 0.1 | 25.8 | 1.6 |
| 2 2 3 | 2.2445 | 40.14 | 4 | 45.3 | 0.2 | 23.8 | 1.3 |
| 4 2 −3 | 2.2390 | 40.25 | 4 | 26.4 | 0.1 | 28.5 | 1.9 |
| 8 2 1 | 2.1759 | 41.47 | 4 | 20.9 | 0.0 | 28.7 | 1.8 |
| 7 1 −5 | 2.0626 | 43.86 | 4 | 102.7 | 0.9 | 26.6 | 1.4 |
| 13 1 1 | 2.0611 | 43.89 | 4 | 103.0 | 0.9 | 26.7 | 1.4 |
| 2 2 −4 | 2.0530 | 44.08 | 4 | 102.2 | 0.9 | 53.6 | 5.6 |
| 8 2 2 | 2.0522 | 44.09 | 4 | 102.9 | 0.9 | 53.8 | 5.6 |
| 10 2 −1 | 2.0463 | 44.23 | 4 | 14.6 | 0.0 | 30.6 | 1.8 |
| 8 2 −3 | 2.0223 | 44.78 | 4 | 14.1 | 0.0 | 29.8 | 1.7 |
| 10 2 −2 | 1.9893 | 45.56 | 4 | 534.5 | 22.9 | 168.3 | 52.2 |
| 6 0 −6 | 1.9462 | 46.63 | 2 | 510.0 | 9.9 | 162.3 | 23.3 |
| 14 0 2 | 1.9445 | 46.67 | 2 | 509.2 | 9.8 | 162.0 | 23.2 |
| 4 2 4 | 1.9350 | 46.92 | 4 | 538.3 | 21.7 | 170.8 | 51.1 |
| 8 2 3 | 1.8984 | 47.88 | 4 | 1.6 | 0.0 | 33.7 | 1.9 |
| 10 2 −3 | 1.8886 | 48.14 | 4 | 11.8 | 0.0 | 29.7 | 1.5 |
| 12 2 −1 | 1.8689 | 48.68 | 4 | 7.8 | 0.0 | 29.8 | 1.5 |
| 8 2 −4 | 1.8653 | 48.78 | 4 | 85.6 | 0.5 | 49.3 | 4.0 |
| 12 2 0 | 1.8646 | 48.80 | 4 | 83.5 | 0.5 | 48.7 | 3.9 |
| 2 2 −5 | 1.8316 | 49.74 | 4 | 4.4 | 0.0 | 34.4 | 1.9 |
| 0 2 5 | 1.8242 | 49.96 | 4 | 5.0 | 0.0 | 30.8 | 1.5 |
| 12 2 1 | 1.8173 | 50.16 | 4 | 5.6 | 0.0 | 34.6 | 1.9 |
| 14 0 3 | 1.8000 | 50.67 | 2 | 15.2 | 0.0 | 37.2 | 1.1 |
| 6 2 −5 | 1.7681 | 51.66 | 4 | 8.5 | 0.0 | 33.6 | 1.7 |
| 10 2 3 | 1.7635 | 51.80 | 4 | 2.4 | 0.0 | 31.1 | 1.4 |
| 4 2 5 | 1.7355 | 52.70 | 4 | 31.1 | 0.1 | 41.6 | 2.5 |
| 8 2 −5 | 1.7047 | 53.73 | 4 | 3.8 | 0.0 | 32.8 | 1.5 |
| 13 1 −5 | 1.6959 | 54.03 | 4 | 390.2 | 8.3 | 110.3 | 16.8 |
| 17 1 −1 | 1.6951 | 54.06 | 4 | 389.7 | 8.3 | 110.1 | 16.8 |
| 3 3 −3 | 1.6820 | 54.51 | 4 | 439.7 | 10.3 | 124.7 | 21.2 |
| 7 3 1 | 1.6818 | 54.52 | 4 | 439.2 | 10.3 | 124.5 | 21.2 |
| 12 0 −6 | 1.6685 | 54.99 | 2 | 161.9 | 0.7 | 70.4 | 3.3 |
| 18 0 0 | 1.6673 | 55.03 | 2 | 161.6 | 0.7 | 70.2 | 3.3 |
| 6 2 5 | 1.6642 | 55.14 | 4 | 18.8 | 0.0 | 35.4 | 1.7 |
| 14 2 1 | 1.6623 | 55.21 | 4 | 10.4 | 0.0 | 32.7 | 1.4 |
| 1 1 7 | 1.6298 | 56.41 | 4 | 399.6 | 7.9 | 114.8 | 17.1 |
| 0 2 6 | 1.6297 | 56.42 | 4 | 86.0 | 0.4 | 49.7 | 3.2 |
| 11 1 5 | 1.6291 | 56.44 | 4 | 399.0 | 7.8 | 114.7 | 17.0 |
| 10 2 4 | 1.6291 | 56.44 | 4 | 85.9 | 0.4 | 49.6 | 3.2 |
| 14 2 −3 | 1.6250 | 56.59 | 4 | 33.7 | 0.1 | 40.6 | 2.1 |
| 18 0 1 | 1.6244 | 56.62 | 2 | 32.5 | 0.0 | 40.6 | 1.1 |
| 6 2 −6 | 1.5976 | 57.65 | 4 | 348.2 | 5.7 | 76.3 | 7.3 |
| 14 2 2 | 1.5967 | 57.69 | 4 | 347.7 | 5.7 | 76.3 | 7.3 |
| 16 2 −1 | 1.5658 | 58.94 | 4 | 9.4 | 0.0 | 33.0 | 1.3 |
| 14 2 −4 | 1.5477 | 59.70 | 4 | 156.4 | 1.1 | 70.1 | 5.8 |
| 16 2 −2 | 1.5474 | 59.71 | 4 | 156.4 | 1.1 | 70.1 | 5.8 |
| 4 0 −8 | 1.5109 | 61.30 | 2 | 126.0 | 0.3 | 61.0 | 2.1 |
| 16 0 4 | 1.5098 | 61.36 | 2 | 124.1 | 0.3 | 60.3 | 2.1 |
| 6 2 6 | 1.5055 | 61.55 | 4 | 127.0 | 0.7 | 61.9 | 4.3 |
| 16 2 −3 | 1.5055 | 61.55 | 4 | 30.6 | 0.0 | 37.8 | 1.6 |
| 10 2 5 | 1.4976 | 61.91 | 4 | 15.0 | 0.0 | 35.3 | 1.4 |
| 2 0 8 | 1.4782 | 62.81 | 2 | 72.4 | 0.1 | 45.1 | 1.1 |
| 12 0 6 | 1.4775 | 62.85 | 2 | 74.2 | 0.1 | 45.6 | 1.1 |
| 10 0 −8 | 1.4166 | 65.88 | 2 | 141.6 | 0.4 | 66.0 | 2.2 |
| 20 0 2 | 1.4154 | 65.95 | 2 | 141.1 | 0.3 | 65.7 | 2.2 |
| 20 0 −4 | 1.4146 | 65.99 | 2 | 325.6 | 1.8 | 122.0 | 7.6 |
| 0 4 0 | 1.3989 | 66.82 | 2 | 409.3 | 2.8 | 150.7 | 11.4 |
| 0 4 1 | 1.3895 | 67.33 | 4 | 10.6 | 0.0 | 32.2 | 1.0 |
| 2 4 −1 | 1.3854 | 67.56 | 4 | 64.6 | 0.1 | 35.3 | 1.2 |
| 6 2 7 | 1.3670 | 68.60 | 4 | 31.1 | 0.0 | 39.1 | 1.5 |
| 19 1 −5 | 1.3605 | 68.97 | 4 | 125.1 | 0.5 | 38.9 | 1.5 |
| 21 1 −3 | 1.3602 | 68.99 | 4 | 124.3 | 0.5 | 38.7 | 1.4 |
| 2 4 2 | 1.3535 | 69.38 | 4 | 65.1 | 0.1 | 44.7 | 1.9 |
| 4 4 −2 | 1.3472 | 69.75 | 4 | 72.9 | 0.2 | 47.0 | 2.1 |
| 6 4 0 | 1.3472 | 69.75 | 4 | 72.3 | 0.2 | 46.9 | 2.1 |

### Limits

As a test, six supercells were drawn from the harmonic phonons' own distribution of displacements, with zero-point motion. This is the rms force that the harmonic constants miss in them, as a share of the whole, at the first of 100, 300 and 600 K where it passes 40%. The test's supercell is smaller than the phonons', and has harmonic constants of its own. A large share need not shift an element's mean frequency much.

| T (K) | All atoms of S58 | Be | V | Br |
| --- | --- | --- | --- | --- |
| 600 | 49% | 37% | 47% | 53% |

Texture, absorption, anomalous scattering and diffuse scattering are left out. The neutron pattern is the nuclei's alone, with no magnetic lines. In S58 49% of the rms force at 600 K isn't harmonic, so its values at that temperature and above are rough. No separate long-range electric term is added to the phonons, so the splitting of longitudinal from transverse optical modes is missing at Γ and rough near it.

## Local structure and the atoms' vibrations of polymorph S58

The phonons here are calculated in the learned interatomic potential that was used for the structure search.

Total scattering and X-ray absorption fine structure see distances between atoms, blurred by vibration. Neighbours tend to move together, so the blur is less than their separate motions would give. For two atoms joined by the unit vector d, the mean square relative displacement is σ² = d·U₁·d + d·U₂·d − 2⟨(d·u₁)(d·u₂)⟩, where U is an atom's own mean square displacement and the last term is summed over all the phonons with their phases.

### Polymorph S58

The phonons are the learned potential's, from a supercell of 1584 atoms and a mesh of 14×6×6 wave vectors. Distances are those of its static structure, with no thermal expansion.

#### Near contacts

Each row is a set of contacts that symmetry makes equal, in the first shell of its two elements. Two elements are listed if their shortest distance is within 1.25 times the larger of their nearest-neighbour distances. A shell ends at the widest gap in their distances that begins within 1.35 times the shortest. σ² is in Å². The last column is the share of the two atoms' separate motion at 300 K that their moving together removes.

| Pair | Length (Å) | In the primitive cell | σ² at 20 K | σ² at 100 K | σ² at 200 K | σ² at 300 K | σ² at 450 K | σ² at 600 K | Correlation |
| --- | --- | --- | --- | --- | --- | --- | --- | --- | --- |
| Be–Br | 2.179 | 2 | 0.0044 | 0.0045 | 0.0050 | 0.0060 | 0.0077 | 0.0097 | 88% |
| Be–Br | 2.179 | 2 | 0.0044 | 0.0045 | 0.0050 | 0.0059 | 0.0077 | 0.0097 | 88% |
| Be–Br | 2.179 | 2 | 0.0045 | 0.0045 | 0.0051 | 0.0060 | 0.0077 | 0.0097 | 88% |
| Be–Br | 2.179 | 2 | 0.0044 | 0.0045 | 0.0050 | 0.0060 | 0.0077 | 0.0097 | 88% |
| Be–Br | 2.180 | 2 | 0.0045 | 0.0045 | 0.0051 | 0.0060 | 0.0077 | 0.0097 | 88% |
| Be–Br | 2.180 | 2 | 0.0045 | 0.0045 | 0.0051 | 0.0060 | 0.0078 | 0.0097 | 88% |
| Be–Br | 2.180 | 2 | 0.0045 | 0.0045 | 0.0051 | 0.0060 | 0.0077 | 0.0097 | 88% |
| Be–Br | 2.180 | 2 | 0.0045 | 0.0045 | 0.0051 | 0.0060 | 0.0078 | 0.0097 | 88% |
| Be–Br | 2.180 | 2 | 0.0045 | 0.0045 | 0.0051 | 0.0060 | 0.0077 | 0.0097 | 88% |
| Be–Br | 2.180 | 2 | 0.0045 | 0.0045 | 0.0051 | 0.0060 | 0.0077 | 0.0097 | 88% |
| Be–Br | 2.180 | 2 | 0.0045 | 0.0045 | 0.0051 | 0.0060 | 0.0077 | 0.0097 | 88% |
| Be–Br | 2.181 | 2 | 0.0045 | 0.0046 | 0.0051 | 0.0060 | 0.0078 | 0.0098 | 88% |
| V–Br | 2.280 | 2 | 0.0015 | 0.0016 | 0.0019 | 0.0023 | 0.0031 | 0.0040 | 96% |
| V–Br | 2.280 | 2 | 0.0015 | 0.0016 | 0.0019 | 0.0023 | 0.0031 | 0.0040 | 96% |
| V–Br | 2.280 | 2 | 0.0015 | 0.0016 | 0.0019 | 0.0023 | 0.0031 | 0.0040 | 96% |
| V–Br | 2.280 | 2 | 0.0015 | 0.0016 | 0.0019 | 0.0023 | 0.0031 | 0.0040 | 96% |
| V–Br | 2.280 | 2 | 0.0015 | 0.0016 | 0.0019 | 0.0023 | 0.0031 | 0.0040 | 96% |
| V–Br | 2.281 | 2 | 0.0015 | 0.0016 | 0.0019 | 0.0023 | 0.0032 | 0.0040 | 96% |

Where a shell is narrow, a measurement sees its thermal σ² and the static variance of its lengths added together. By kind, and split at any gap of over 0.2 Å, these are:

| Pair | Contacts in the primitive cell | Mean length (Å) | Static variance (Å²) | Thermal σ² at 20 K (Å²) | At 300 K | Range of lengths (Å) | Range of σ² at 300 K |
| --- | --- | --- | --- | --- | --- | --- | --- |
| Be–Br | 24 | 2.180 | 0.0000 | 0.0045 | 0.0060 | 2.179 to 2.181 | 0.0059 to 0.0060 |
| V–Br | 12 | 2.280 | 0.0000 | 0.0015 | 0.0023 | 2.280 to 2.281 | 0.0023 to 0.0023 |

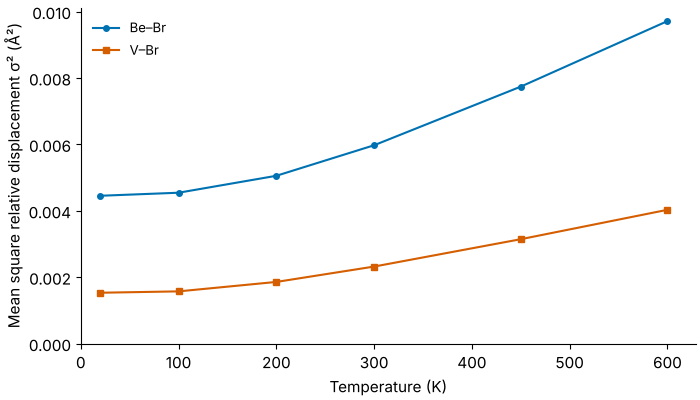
The mean σ² of each kind of near contact in S58. A stiff bond has a small value that rises slowly.

#### Pair distribution

Every pair within 13.5 Å adds a Gaussian of variance σ² at its distance. With ρᵢⱼ(r) the pairs of two elements per Å and per atom, each counted from both of its atoms, ρ the atoms per Å³ and w an element's weight, G(r) = Σ wᵢ·wⱼ·ρᵢⱼ(r)/(⟨w⟩²·r) − 4πr·ρ. Here ρ = 1/28.876. For X-rays w is taken as the atomic number, and for neutrons it is the natural element's scattering length in pymatgen's table. That length is negative for V, whose pairs with the other elements give negative peaks. At 300 K, in 1/Å²:

| r (Å) | X-rays | neutrons |
| --- | --- | --- |
| 1.20 | −0.52 | −0.52 |
| 1.30 | −0.57 | −0.57 |
| 1.40 | −0.61 | −0.61 |
| 1.50 | −0.65 | −0.65 |
| 1.60 | −0.70 | −0.70 |
| 1.70 | −0.74 | −0.74 |
| 1.80 | −0.78 | −0.78 |
| 1.90 | −0.83 | −0.82 |
| 2.00 | −0.83 | −0.54 |
| 2.10 | −0.54 | 1.87 |
| 2.20 | 0.31 | 3.36 |
| 2.30 | 1.59 | 0.13 |
| 2.40 | −0.92 | −0.98 |
| 2.50 | −1.09 | −1.05 |
| 2.60 | −1.13 | −0.88 |
| 2.70 | −1.17 | −0.53 |
| 2.80 | −1.21 | −0.52 |
| 2.90 | −1.26 | −0.95 |
| 3.00 | −1.30 | −1.25 |
| 3.10 | −1.33 | −1.33 |
| 3.20 | −1.24 | −1.28 |
| 3.30 | −0.64 | −0.84 |
| 3.40 | 0.10 | −0.29 |
| 3.50 | 1.02 | 0.39 |
| 3.60 | 2.99 | 1.87 |
| 3.70 | 4.07 | 2.67 |
| 3.80 | 3.52 | 2.26 |
| 3.90 | 2.58 | 1.57 |
| 4.00 | 1.79 | 1.03 |
| 4.10 | 1.02 | 0.57 |
| 4.20 | 0.33 | 0.30 |
| 4.30 | −0.13 | 0.45 |
| 4.40 | −0.33 | 0.88 |
| 4.50 | −0.45 | 0.86 |
| 4.60 | −0.68 | 0.15 |
| 4.70 | −0.99 | −0.66 |
| 4.80 | −1.27 | −1.17 |
| 4.90 | −1.42 | −1.41 |
| 5.00 | −1.42 | −1.48 |
| 5.10 | −1.26 | −1.41 |
| 5.20 | −1.00 | −1.20 |
| 5.30 | −0.70 | −0.88 |
| 5.40 | −0.43 | −0.49 |
| 5.50 | −0.35 | −0.21 |
| 5.60 | −0.49 | −0.21 |
| 5.70 | −0.76 | −0.37 |
| 5.80 | −1.02 | −0.48 |
| 5.90 | −1.16 | −0.52 |
| 6.00 | −1.17 | −0.55 |
| 6.10 | −0.94 | −0.50 |
| 6.20 | −0.37 | −0.25 |
| 6.30 | 0.65 | 0.33 |
| 6.40 | 1.91 | 1.14 |
| 6.50 | 2.89 | 1.84 |
| 6.60 | 3.21 | 2.13 |
| 6.70 | 2.92 | 2.04 |
| 6.80 | 2.22 | 1.68 |
| 6.90 | 1.30 | 1.18 |
| 7.00 | 0.36 | 0.61 |
| 7.10 | −0.43 | −0.02 |
| 7.20 | −0.97 | −0.70 |
| 7.30 | −1.19 | −1.19 |
| 7.40 | −1.09 | −1.29 |
| 7.50 | −0.77 | −1.02 |
| 7.60 | −0.43 | −0.58 |
| 7.70 | −0.20 | −0.14 |
| 7.80 | −0.15 | 0.17 |
| 7.90 | −0.18 | 0.34 |
| 8.00 | −0.22 | 0.38 |

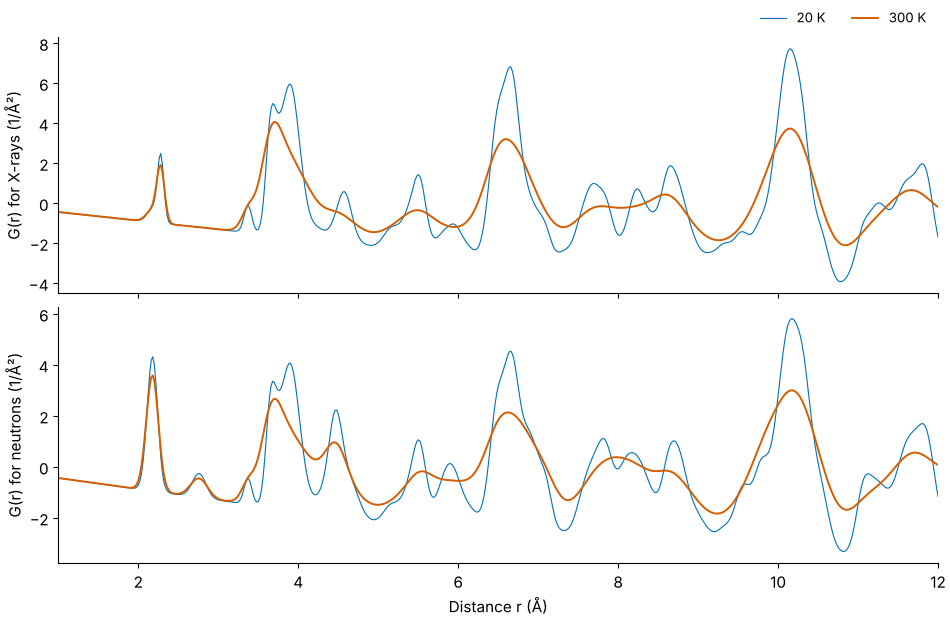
The reduced pair distribution function of S58 at 20 and 300 K, weighted for X-rays and for neutrons. The peaks' widths come from harmonic vibration alone, with no instrument's blur.

#### Kinetic energies and isotopes

An atom's kinetic energy K is half of its share of every mode's energy, and its mean force constant is its mass times its mean square angular frequency. K exceeds the classical 3kT/2 by an amount that, when hot, goes as the force constant over the mass, so among one element's sites the stiffest draws the heavy isotopes most. Modes too soft to count elsewhere are given their classical energy here. For a nominal isotope one unit heavier than the element's mean mass m, whether or not it has one, ln β = (K/kT − 3/2)/(m + 1), to first order in the mass. For the first site below at 300 K that is (55.021/25.852 − 1.5)/(9.01 + 1) = 62.75×10⁻³. Between two phases at equilibrium the difference of their 1000 ln β is the vibrational part of the fractionation, per thousand. In the heaviest elements the nucleus's size matters more.

| Element | Atoms | Nearest neighbour (Å) | K at 20 K (meV) | K at 300 K | K at 600 K | Force constant (N/m) | 1000 ln β at 300 K | At 600 K |
| --- | --- | --- | --- | --- | --- | --- | --- | --- |
| Be | 2 | 2.179 | 44.197 | 55.021 | 86.266 | 128 | 62.75 | 16.83 |
| Be | 2 | 2.179 | 44.186 | 55.014 | 86.262 | 128 | 62.73 | 16.82 |
| Be | 1 | 2.180 | 44.197 | 55.020 | 86.266 | 128 | 62.75 | 16.82 |
| Be | 1 | 2.179 | 44.205 | 55.025 | 86.269 | 128 | 62.77 | 16.83 |
| V | 2 | 2.280 | 26.752 | 46.087 | 81.356 | 311 | 5.44 | 1.41 |
| V | 1 | 2.280 | 26.765 | 46.092 | 81.358 | 311 | 5.45 | 1.42 |
| Br | 2 | 2.281 | 9.089 | 40.069 | 78.219 | 85 | 0.62 | 0.16 |
| Br | 2 | 2.280 | 9.072 | 40.071 | 78.220 | 85 | 0.62 | 0.16 |
| Br | 2 | 2.180 | 10.725 | 40.220 | 78.297 | 95 | 0.69 | 0.18 |
| Br | 2 | 2.179 | 10.752 | 40.226 | 78.300 | 95 | 0.69 | 0.18 |
| Br | 2 | 2.180 | 10.726 | 40.220 | 78.297 | 95 | 0.69 | 0.18 |
| Br | 2 | 2.179 | 10.723 | 40.225 | 78.300 | 95 | 0.69 | 0.18 |
| Br | 2 | 2.280 | 9.078 | 40.072 | 78.220 | 85 | 0.62 | 0.16 |
| Br | 2 | 2.280 | 9.078 | 40.073 | 78.221 | 85 | 0.62 | 0.16 |
| Br | 2 | 2.280 | 9.083 | 40.073 | 78.221 | 85 | 0.62 | 0.16 |
| Br | 2 | 2.280 | 9.093 | 40.074 | 78.221 | 85 | 0.62 | 0.16 |
| Br | 2 | 2.179 | 10.755 | 40.226 | 78.301 | 95 | 0.69 | 0.18 |
| Br | 2 | 2.180 | 10.738 | 40.223 | 78.299 | 95 | 0.69 | 0.18 |

### Limits

As a test, six supercells were drawn from the harmonic phonons' own distribution of displacements, with zero-point motion. This is the rms force that the harmonic constants miss in them, as a share of the whole, at the first of 100, 300 and 600 K where it passes 40%. The test's supercell is smaller than the phonons', and has harmonic constants of its own. A large share need not shift an element's mean frequency much.

| T (K) | All atoms of S58 | Be | V | Br |
| --- | --- | --- | --- | --- |
| 600 | 49% | 37% | 47% | 53% |

The motion is harmonic, so the peaks are symmetric. These values have no error bar of their own. The potential has no spins, so magnetic order, its heat capacity and its coupling to the lattice are left out. In S58 49% of the rms force at 600 K isn't harmonic, so its values at that temperature and above are rough. No separate long-range electric term is added to the phonons, so the splitting of longitudinal from transverse optical modes is missing at Γ and rough near it.

